# Simulated properties of TlAgAs3AuO9, polymorph S49

The nominal charges in TlAgAs3AuO9 are Tl +1, Ag +1, As +5, Au +1 and O -2. A structure search gave the polymorphs and their orderings their names. “The learned potential” is the interatomic potential of that search. Our DFT code, like VASP, is a plane-wave DFT code. These logs supplement a report on the compound, whose other calculations supply the inputs that aren't derived here.

S49, an ordered state, as relaxed in r²SCAN+rVV10 with no U, in fractional coordinates:
C2/m; a 14.606, b 8.423, c 13.740, α 90.0, β 108.9, γ 90.0
Tl 4i 0.921 0.500 0.566
Tl 4i 0.619 0.500 0.557
Ag 4i 0.767 0.000 0.584
Ag 4i 0.878 0.000 0.989
As 8j 0.824 0.672 0.768
As 8j 0.659 0.169 0.769
As 8j 0.994 0.164 0.764
Au 4g 0.000 0.306 0.000
Au 4i 0.826 0.500 0.998
O 8j 0.698 0.694 0.687
O 4i 0.838 0.500 0.691
O 8j 0.787 0.814 0.847
O 8j 0.954 0.686 0.845
O 8j 0.866 0.805 0.686
O 4i 0.803 0.500 0.844
O 8j 0.531 0.188 0.686
O 4i 0.673 0.000 0.692
O 8j 0.619 0.313 0.845
O 4i 0.640 0.000 0.848
O 4i 0.509 0.500 0.683
O 4i 0.975 0.000 0.844
Tl has 3 O at 2.40–2.72 Å; Ag has 3 or 6 O at 2.33–2.80 Å; As has 6 O at 1.81–1.90 Å; Au has 2 O at 2.01–2.02 Å.
By those neighbours, no two Tl share an anion; the Ag polyhedra share edges with one another and form isolated groups; the As polyhedra share edges with one another and form sheets; no two Au share an anion. All the bonds between cations and anions together form sheets.

A calculation below may use another cell or other axes, or relax the structure again.

## Charges and bonding of TlAgAs3AuO9 in polymorph S49

It is one ordered structure, in space group C2/m.

Bader's analysis divides space at the surfaces across which the electron density has no gradient, so that each nucleus has a basin. The basins were found in the density of all electrons, rebuilt from the projector-augmented waves, with the weights of Yu and Trinkle in critic2. The smooth valence density was then added up in them, since a grid can't resolve the cusps at the nuclei.

The cell has 60 atoms, and these vectors in Å, which fix the axes x, y and z and all fractional coordinates: a₁ = (7.3029, -4.2113, -0.0144); a₂ = (7.3029, 4.2113, -0.0144); a₃ = (-4.4267, 0.0000, 13.0076). The density is that of r²SCAN+rVV10 in VASP at 600 eV, on a 3×3×2 mesh of k-points, and is tabulated on a grid of 128×128×200 points.

```
       N       E                     dE             d eps       ncg     rms          rms(c)
DAV:   1    -0.926597843647E+03   -0.92660E+03   -0.13948E+01  8536   0.192E+01    0.669E+00
DAV:   2    -0.926595725643E+03    0.21180E-02   -0.15757E+00  9440   0.851E+00    0.516E+00
DAV:   3    -0.926597588579E+03   -0.18629E-02   -0.37044E-01  9896   0.472E+00    0.162E+00
DAV:   4    -0.926588474235E+03    0.91143E-02   -0.10128E-01  8664   0.268E+00    0.264E-01
DAV:   5    -0.926592194226E+03   -0.37200E-02   -0.40451E-02  9600   0.110E+00    0.120E-01
DAV:   6    -0.926592693335E+03   -0.49911E-03   -0.65487E-03  7584   0.753E-01    0.624E-02
DAV:   7    -0.926593125966E+03   -0.43263E-03   -0.43823E-03  8752   0.316E-01    0.376E-02
DAV:   8    -0.926593310749E+03   -0.18478E-03   -0.19400E-03  6808   0.176E-01    0.244E-02
DAV:   9    -0.926593316221E+03   -0.54720E-05   -0.24104E-04  4632   0.209E-01    0.117E-02
DAV:  10    -0.926593349594E+03   -0.33373E-04   -0.34722E-04  5080   0.634E-02    0.105E-02
DAV:  11    -0.926593355612E+03   -0.60181E-05   -0.58183E-05  4704   0.411E-02
   1 F= -.92659336E+03 E0= -.92659336E+03  d E =-.413338E-32
```

This is critic2's table, with the atoms in order of atomic number. Volumes are in bohr³, each of 0.14818 Å³. The last column has the valence electrons in each basin, and the columns cp, ncp and mult, which label the sites, aren't used. Nor are Pop and Lap, the sums of the whole density and its Laplacian, which the cusps spoil.

```
* Integrated atomic properties
# Integrable properties 1 to 4
# Id   cp   ncp   Name  Z   mult     Volume            Pop             Lap          electrons
  1    1    1      O    8   --   8.62264879E+01  9.16795504E+00  4.29396780E-02  7.20365463E+00
  2    2    2      O    8   --   8.07790962E+01  9.19366169E+00 -2.24899633E+00  7.19768782E+00
  3    3    3      O    8   --   8.44831584E+01  9.13545660E+00  6.20139447E-01  7.16842138E+00
  4    4    4      O    8   --   7.33706912E+01  9.13714486E+00  8.80624905E+00  7.10085968E+00
  5    5    5      O    8   --   8.68080564E+01  9.19729396E+00 -6.53603285E-01  7.18575118E+00
  6    6    6      O    8   --   7.30525080E+01  9.10837049E+00  1.29304633E+00  7.11281037E+00
  7    7    7      O    8   --   9.02294854E+01  9.22667164E+00  5.10483727E-01  7.19315131E+00
  8    8    8      O    8   --   8.08213375E+01  9.17787511E+00  1.59754454E+00  7.19198710E+00
  9    9    9      O    8   --   8.66647986E+01  9.15664906E+00 -4.00053074E+00  7.16176469E+00
  10   10   3      O    8   --   8.44831584E+01  9.13545660E+00  6.20139447E-01  7.16842138E+00
  11   11   1      O    8   --   8.62264879E+01  9.16795504E+00  4.29396785E-02  7.20365463E+00
  12   12   10     O    8   --   7.33508660E+01  9.12293655E+00  5.18238859E-01  7.11623171E+00
  13   13   5      O    8   --   8.68080564E+01  9.19729396E+00 -6.53603285E-01  7.18575118E+00
  14   14   11     O    8   --   8.69862209E+01  9.17977950E+00  2.02470731E-01  7.20318014E+00
  15   15   4      O    8   --   7.33706912E+01  9.13714486E+00  8.80624905E+00  7.10085968E+00
  16   16   9      O    8   --   8.66647986E+01  9.15664906E+00 -4.00053074E+00  7.16176469E+00
  17   17   7      O    8   --   9.02294854E+01  9.22667164E+00  5.10483727E-01  7.19315131E+00
  18   18   12     O    8   --   7.98285607E+01  9.18199950E+00 -1.57673365E+00  7.16933788E+00
  19   19   3      O    8   --   8.44831584E+01  9.13545660E+00  6.20139446E-01  7.16842138E+00
  20   20   10     O    8   --   7.33508660E+01  9.12293655E+00  5.18238859E-01  7.11623171E+00
  21   21   1      O    8   --   8.62264879E+01  9.16795504E+00  4.29396775E-02  7.20365463E+00
  22   22   7      O    8   --   9.02294854E+01  9.22667164E+00  5.10483726E-01  7.19315131E+00
  23   23   9      O    8   --   8.66647986E+01  9.15664906E+00 -4.00053075E+00  7.16176469E+00
  24   24   8      O    8   --   8.08213375E+01  9.17787511E+00  1.59754454E+00  7.19198710E+00
  25   25   4      O    8   --   7.33706912E+01  9.13714486E+00  8.80624905E+00  7.10085968E+00
  26   26   6      O    8   --   7.30525080E+01  9.10837049E+00  1.29304633E+00  7.11281037E+00
  27   27   5      O    8   --   8.68080564E+01  9.19729396E+00 -6.53603286E-01  7.18575118E+00
  28   28   1      O    8   --   8.62264879E+01  9.16795504E+00  4.29396771E-02  7.20365463E+00
  29   29   3      O    8   --   8.44831584E+01  9.13545660E+00  6.20139447E-01  7.16842138E+00
  30   30   2      O    8   --   8.07790962E+01  9.19366169E+00 -2.24899633E+00  7.19768782E+00
  31   31   9      O    8   --   8.66647986E+01  9.15664906E+00 -4.00053074E+00  7.16176469E+00
  32   32   12     O    8   --   7.98285607E+01  9.18199950E+00 -1.57673365E+00  7.16933788E+00
  33   33   7      O    8   --   9.02294854E+01  9.22667164E+00  5.10483727E-01  7.19315131E+00
  34   34   5      O    8   --   8.68080564E+01  9.19729396E+00 -6.53603285E-01  7.18575118E+00
  35   35   4      O    8   --   7.33706912E+01  9.13714486E+00  8.80624905E+00  7.10085968E+00
  36   36   11     O    8   --   8.69862209E+01  9.17977950E+00  2.02470731E-01  7.20318014E+00
  37   37   13     As   33  --   4.06859515E+01  2.86786363E+01  4.57482242E-01  1.21549045E+01
  38   38   13     As   33  --   4.06859515E+01  2.86786363E+01  4.57482242E-01  1.21549045E+01
  39   39   14     As   33  --   4.05826414E+01  3.30181747E+01  5.97634065E-01  1.21527919E+01
  40   40   14     As   33  --   4.05826414E+01  3.30181747E+01  5.97634065E-01  1.21527919E+01
  41   41   15     As   33  --   4.09041322E+01  2.89129783E+01 -3.67065088E-01  1.21710372E+01
  42   42   15     As   33  --   4.09041322E+01  2.89129783E+01 -3.67065088E-01  1.21710372E+01
  43   43   14     As   33  --   4.05826414E+01  3.30181747E+01  5.97634065E-01  1.21527919E+01
  44   44   14     As   33  --   4.05826414E+01  3.30181747E+01  5.97634065E-01  1.21527919E+01
  45   45   13     As   33  --   4.06859515E+01  2.86786363E+01  4.57482242E-01  1.21549045E+01
  46   46   13     As   33  --   4.06859515E+01  2.86786363E+01  4.57482242E-01  1.21549045E+01
  47   47   15     As   33  --   4.09041322E+01  2.89129783E+01 -3.67065088E-01  1.21710372E+01
  48   48   15     As   33  --   4.09041322E+01  2.89129783E+01 -3.67065089E-01  1.21710372E+01
  49   49   16     Ag   47  --   1.49543672E+02  4.55123000E+01 -9.98791327E-01  1.83897415E+01
  50   50   17     Ag   47  --   1.24910078E+02  4.47754969E+01 -9.45550402E+00  1.82910452E+01
  51   51   17     Ag   47  --   1.24910078E+02  4.47754969E+01 -9.45550402E+00  1.82910452E+01
  52   52   16     Ag   47  --   1.49543672E+02  4.55123000E+01 -9.98791327E-01  1.83897415E+01
  53   53   18     Au   79  --   1.39450595E+02  1.05746047E+02  1.53376638E+02  1.85084979E+01
  54   54   18     Au   79  --   1.39450595E+02  1.05746047E+02  1.53376638E+02  1.85084979E+01
  55   55   19     Au   79  --   1.56730400E+02  7.25664947E+01 -1.55530937E+02  1.84694376E+01
  56   56   19     Au   79  --   1.56730400E+02  7.25664947E+01 -1.55530937E+02  1.84694376E+01
  57   57   20     Tl   81  --   1.94008743E+02  7.98698149E+01  5.73180155E-02  1.41759749E+01
  58   58   21     Tl   81  --   1.98437899E+02  7.71858184E+01  7.38247127E-01  1.41893984E+01
  59   59   20     Tl   81  --   1.94008743E+02  7.98698149E+01  5.73180151E-02  1.41759749E+01
  60   60   21     Tl   81  --   1.98437899E+02  7.71858184E+01  7.38247129E-01  1.41893984E+01
------------------------------------------------------------------------------------------------
  Sum                            5.39562156E+03  1.54376503E+03 -5.40096856E-11  6.08000007E+02
```

critic2 took 16.0 s, reading the grids included, with 16 threads (AMD EPYC).

The basins hold 608.000 of the cell's 608 valence electrons, and fill 799.55 of its 799.55 Å³. An atom's charge is the valence count that the calculation gives it, less the electrons N in its basin. Its radius is that of a sphere of the basin's volume.

| Site | Atoms | Fractional position | Valence | N | Charge (e) | Volume (Å³) | Radius (Å) |
| --- | --- | --- | --- | --- | --- | --- | --- |
| Tl1 | 2 | 0.421 0.421 0.566 | 15 | 14.176 | +0.824 | 28.75 | 1.90 |
| Tl2 | 2 | 0.119 0.119 0.557 | 15 | 14.189 | +0.811 | 29.41 | 1.91 |
| Ag1 | 2 | 0.767 0.767 0.584 | 19 | 18.390 | +0.610 | 22.16 | 1.74 |
| Ag2 | 2 | 0.878 0.878 0.989 | 19 | 18.291 | +0.709 | 18.51 | 1.64 |
| As1 | 4 | 0.152 0.496 0.768 | 15 | 12.155 | +2.845 | 6.03 | 1.13 |
| As2 | 4 | 0.490 0.828 0.769 | 15 | 12.153 | +2.847 | 6.01 | 1.13 |
| As3 | 4 | 0.831 0.158 0.764 | 15 | 12.171 | +2.829 | 6.06 | 1.13 |
| Au1 | 2 | 0.694 0.306 0.000 | 19 | 18.509 | +0.491 | 20.66 | 1.70 |
| Au2 | 2 | 0.326 0.326 0.998 | 19 | 18.469 | +0.531 | 23.22 | 1.77 |
| O1 | 4 | 0.004 0.393 0.687 | 6 | 7.204 | -1.204 | 12.78 | 1.45 |
| O2 | 2 | 0.338 0.338 0.691 | 6 | 7.198 | -1.198 | 11.97 | 1.42 |
| O3 | 4 | 0.973 0.601 0.847 | 6 | 7.168 | -1.168 | 12.52 | 1.44 |
| O4 | 4 | 0.268 0.639 0.845 | 6 | 7.101 | -1.101 | 10.87 | 1.37 |
| O5 | 4 | 0.061 0.672 0.686 | 6 | 7.186 | -1.186 | 12.86 | 1.45 |
| O6 | 2 | 0.303 0.303 0.844 | 6 | 7.113 | -1.113 | 10.83 | 1.37 |
| O7 | 4 | 0.343 0.719 0.686 | 6 | 7.193 | -1.193 | 13.37 | 1.47 |
| O8 | 2 | 0.673 0.673 0.692 | 6 | 7.192 | -1.192 | 11.98 | 1.42 |
| O9 | 4 | 0.306 0.933 0.845 | 6 | 7.162 | -1.162 | 12.84 | 1.45 |
| O10 | 2 | 0.640 0.640 0.848 | 6 | 7.116 | -1.116 | 10.87 | 1.37 |
| O11 | 2 | 0.009 0.009 0.683 | 6 | 7.203 | -1.203 | 12.89 | 1.45 |
| O12 | 2 | 0.975 0.975 0.844 | 6 | 7.169 | -1.169 | 11.83 | 1.41 |

For an error bar the charges were found again in r²SCAN with lighter settings: 500 eV, a 2×2×1 mesh, a grid of 100×100×162 points and no rVV10.

```
* Integrated atomic properties
# Integrable properties 1 to 4
# Id   cp   ncp   Name  Z   mult     Volume            Pop             Lap          electrons
  1    1    1      O    8   --   8.61443297E+01  9.13976432E+00  4.12709862E-01  7.20437651E+00
  2    2    2      O    8   --   8.07940607E+01  9.22093354E+00 -1.46318148E+00  7.19860075E+00
  3    3    3      O    8   --   8.44187440E+01  9.14812978E+00  5.38305254E-01  7.16814800E+00
  4    4    4      O    8   --   7.34570257E+01  9.21426203E+00 -3.38466195E+00  7.10318430E+00
  5    5    5      O    8   --   8.67167577E+01  9.31093152E+00  2.16396686E-03  7.18677356E+00
  6    6    6      O    8   --   7.31657072E+01  9.07165759E+00 -9.88689849E-01  7.11503657E+00
  7    7    7      O    8   --   9.01193945E+01  9.25527655E+00  4.39288320E-01  7.19384549E+00
  8    8    8      O    8   --   8.08792508E+01  9.17095326E+00  1.44098822E-01  7.19306632E+00
  9    9    9      O    8   --   8.66349912E+01  9.17607888E+00  1.39857243E+00  7.16128362E+00
  10   10   3      O    8   --   8.44187440E+01  9.14812978E+00  5.38305254E-01  7.16814800E+00
  11   11   1      O    8   --   8.61443297E+01  9.13976432E+00  4.12709863E-01  7.20437651E+00
  12   12   10     O    8   --   7.34639488E+01  9.10117977E+00  1.61194053E+00  7.11820790E+00
  13   13   5      O    8   --   8.67167577E+01  9.31093152E+00  2.16396692E-03  7.18677356E+00
  14   14   11     O    8   --   8.70601180E+01  9.22660669E+00  2.28277492E-01  7.20456217E+00
  15   15   4      O    8   --   7.34570257E+01  9.21426203E+00 -3.38466195E+00  7.10318430E+00
  16   16   9      O    8   --   8.66349912E+01  9.17607888E+00  1.39857243E+00  7.16128362E+00
  17   17   7      O    8   --   9.01193945E+01  9.25527655E+00  4.39288319E-01  7.19384549E+00
  18   18   12     O    8   --   7.97872958E+01  9.09556105E+00  2.67864575E-01  7.16911451E+00
  19   19   3      O    8   --   8.44187440E+01  9.14812978E+00  5.38305254E-01  7.16814800E+00
  20   20   10     O    8   --   7.34639488E+01  9.10117977E+00  1.61194053E+00  7.11820790E+00
  21   21   1      O    8   --   8.61443297E+01  9.13976432E+00  4.12709863E-01  7.20437651E+00
  22   22   7      O    8   --   9.01193945E+01  9.25527655E+00  4.39288321E-01  7.19384549E+00
  23   23   9      O    8   --   8.66349912E+01  9.17607888E+00  1.39857243E+00  7.16128362E+00
  24   24   8      O    8   --   8.08792508E+01  9.17095326E+00  1.44098823E-01  7.19306632E+00
  25   25   4      O    8   --   7.34570257E+01  9.21426203E+00 -3.38466195E+00  7.10318430E+00
  26   26   6      O    8   --   7.31657072E+01  9.07165759E+00 -9.88689848E-01  7.11503657E+00
  27   27   5      O    8   --   8.67167577E+01  9.31093152E+00  2.16396655E-03  7.18677356E+00
  28   28   1      O    8   --   8.61443297E+01  9.13976432E+00  4.12709862E-01  7.20437651E+00
  29   29   3      O    8   --   8.44187440E+01  9.14812978E+00  5.38305254E-01  7.16814800E+00
  30   30   2      O    8   --   8.07940607E+01  9.22093354E+00 -1.46318148E+00  7.19860075E+00
  31   31   9      O    8   --   8.66349912E+01  9.17607888E+00  1.39857243E+00  7.16128362E+00
  32   32   12     O    8   --   7.97872958E+01  9.09556105E+00  2.67864575E-01  7.16911451E+00
  33   33   7      O    8   --   9.01193945E+01  9.25527655E+00  4.39288320E-01  7.19384549E+00
  34   34   5      O    8   --   8.67167577E+01  9.31093152E+00  2.16396646E-03  7.18677356E+00
  35   35   4      O    8   --   7.34570257E+01  9.21426203E+00 -3.38466195E+00  7.10318430E+00
  36   36   11     O    8   --   8.70601180E+01  9.22660669E+00  2.28277492E-01  7.20456217E+00
  37   37   13     As   33  --   4.06892286E+01  2.85967880E+01  2.04153744E-01  1.21537991E+01
  38   38   13     As   33  --   4.06892286E+01  2.85967880E+01  2.04153744E-01  1.21537991E+01
  39   39   14     As   33  --   4.05797834E+01  2.98120237E+01 -9.57031550E-01  1.21519233E+01
  40   40   14     As   33  --   4.05797834E+01  2.98120237E+01 -9.57031550E-01  1.21519233E+01
  41   41   15     As   33  --   4.08953855E+01  3.25894988E+01 -1.20133394E+00  1.21696233E+01
  42   42   15     As   33  --   4.08953855E+01  3.25894988E+01 -1.20133394E+00  1.21696233E+01
  43   43   14     As   33  --   4.05797834E+01  2.98120237E+01 -9.57031550E-01  1.21519233E+01
  44   44   14     As   33  --   4.05797834E+01  2.98120237E+01 -9.57031550E-01  1.21519233E+01
  45   45   13     As   33  --   4.06892286E+01  2.85967880E+01  2.04153744E-01  1.21537991E+01
  46   46   13     As   33  --   4.06892286E+01  2.85967880E+01  2.04153744E-01  1.21537991E+01
  47   47   15     As   33  --   4.08953855E+01  3.25894988E+01 -1.20133394E+00  1.21696233E+01
  48   48   15     As   33  --   4.08953855E+01  3.25894988E+01 -1.20133394E+00  1.21696233E+01
  49   49   16     Ag   47  --   1.49399410E+02  4.43864263E+01 -1.02785451E+00  1.83879106E+01
  50   50   17     Ag   47  --   1.25218852E+02  4.47516763E+01 -5.29872773E+00  1.82941736E+01
  51   51   17     Ag   47  --   1.25218852E+02  4.47516763E+01 -5.29872773E+00  1.82941736E+01
  52   52   16     Ag   47  --   1.49399410E+02  4.43864263E+01 -1.02785451E+00  1.83879106E+01
  53   53   18     Au   79  --   1.39177073E+02  7.60837525E+01 -2.76131823E+00  1.85048719E+01
  54   54   18     Au   79  --   1.39177073E+02  7.60837525E+01 -2.76131823E+00  1.85048719E+01
  55   55   19     Au   79  --   1.56575166E+02  7.11516908E+01  1.20468028E+01  1.84678304E+01
  56   56   19     Au   79  --   1.56575166E+02  7.11516908E+01  1.20468028E+01  1.84678304E+01
  57   57   20     Tl   81  --   1.94212023E+02  8.00429291E+01  1.56753444E+00  1.41733557E+01
  58   58   21     Tl   81  --   1.98766596E+02  8.47962050E+01  7.68920870E-01  1.41873549E+01
  59   59   20     Tl   81  --   1.94212023E+02  8.00429291E+01  1.56753444E+00  1.41733557E+01
  60   60   21     Tl   81  --   1.98766596E+02  8.47962050E+01  7.68920872E-01  1.41873549E+01
------------------------------------------------------------------------------------------------
  Sum                            5.39562156E+03  1.49717016E+03  2.85310664E-11  6.07999999E+02
```

critic2 took 5.9 s, reading the grids included, with 16 threads (AMD EPYC).

Then they were found with those settings in the hybrid HSE06.

```
       N       E                     dE             d eps       ncg     rms          rms(c)
DAV:   1    -0.388997875631E+03   -0.38900E+03   -0.17892E+01  2768   0.217E+01    0.127E+01
DAV:   2    -0.389237656148E+03   -0.23978E+00   -0.19375E+00  3088   0.678E+00    0.909E+00
DAV:   3    -0.389235100690E+03    0.25555E-02   -0.21390E-01  3424   0.193E+00    0.687E+00
DAV:   4    -0.389223446552E+03    0.11654E-01   -0.28543E-02  2864   0.812E-01    0.504E+00
DAV:   5    -0.389215141941E+03    0.83046E-02   -0.46335E-03  1600   0.368E-01    0.374E+00
DAV:   6    -0.389210463135E+03    0.46788E-02   -0.34021E-03  1504   0.270E-01    0.273E+00
DAV:   7    -0.389207922401E+03    0.25407E-02   -0.16329E-03  1184   0.241E-01    0.206E+00
DAV:   8    -0.389206539819E+03    0.13826E-02   -0.14474E-03  1136   0.232E-01    0.153E+00
DAV:   9    -0.389205826350E+03    0.71347E-03   -0.14492E-03  1152   0.237E-01    0.116E+00
DAV:  10    -0.389205474369E+03    0.35198E-03   -0.11499E-03  1104   0.213E-01    0.856E-01
DAV:  11    -0.389205311871E+03    0.16250E-03   -0.94217E-04  1104   0.209E-01    0.674E-01
DAV:  12    -0.389205253113E+03    0.58758E-04   -0.79679E-04  1104   0.176E-01    0.489E-01
DAV:  13    -0.389205241768E+03    0.11346E-04   -0.60086E-04  1104   0.169E-01    0.381E-01
DAV:  14    -0.389205252379E+03   -0.10612E-04   -0.47458E-04  1104   0.140E-01
   1 F= -.38920525E+03 E0= -.38920525E+03  d E =-.443216E-33
```

```
* Integrated atomic properties
# Integrable properties 1 to 4
# Id   cp   ncp   Name  Z   mult     Volume            Pop             Lap          electrons
  1    1    1      O    8   --   8.65293518E+01  9.16176019E+00  5.14469919E-01  7.22645069E+00
  2    2    2      O    8   --   8.11833534E+01  9.24504604E+00 -1.22290668E+00  7.22269516E+00
  3    3    3      O    8   --   8.49162679E+01  9.17048166E+00  6.80043444E-01  7.19052657E+00
  4    4    4      O    8   --   7.38583188E+01  9.23868452E+00 -3.61017972E+00  7.12744966E+00
  5    5    5      O    8   --   8.70967192E+01  9.33238847E+00  3.14029041E-02  7.20833380E+00
  6    6    6      O    8   --   7.35389058E+01  9.09553070E+00 -1.04063841E+00  7.13869336E+00
  7    7    7      O    8   --   9.04829077E+01  9.27882321E+00  4.45359466E-01  7.21746491E+00
  8    8    8      O    8   --   8.11273224E+01  9.19205424E+00  1.75355797E-01  7.21418355E+00
  9    9    9      O    8   --   8.71968638E+01  9.19933008E+00  1.71111857E+00  7.18460197E+00
  10   10   3      O    8   --   8.49162561E+01  9.17048250E+00  6.80035638E-01  7.19052678E+00
  11   11   1      O    8   --   8.65293542E+01  9.16175943E+00  5.14448771E-01  7.22645005E+00
  12   12   10     O    8   --   7.38600494E+01  9.12501908E+00  1.61048003E+00  7.14186622E+00
  13   13   5      O    8   --   8.70967292E+01  9.33238848E+00  3.13950176E-02  7.20833392E+00
  14   14   11     O    8   --   8.74510052E+01  9.25017233E+00  3.77904055E-01  7.22815617E+00
  15   15   4      O    8   --   7.38583155E+01  9.23868360E+00 -3.61020325E+00  7.12744893E+00
  16   16   9      O    8   --   8.71968704E+01  9.19932991E+00  1.71110938E+00  7.18460167E+00
  17   17   7      O    8   --   9.04829413E+01  9.27882298E+00  4.45303498E-01  7.21746456E+00
  18   18   12     O    8   --   8.02859074E+01  9.11996689E+00  5.30601426E-01  7.19340495E+00
  19   19   3      O    8   --   8.49162882E+01  9.17048225E+00  6.80020543E-01  7.19052679E+00
  20   20   10     O    8   --   7.38600526E+01  9.12501922E+00  1.61048904E+00  7.14186639E+00
  21   21   1      O    8   --   8.65293448E+01  9.16175960E+00  5.14501987E-01  7.22644982E+00
  22   22   7      O    8   --   9.04829257E+01  9.27882371E+00  4.45324836E-01  7.21746491E+00
  23   23   9      O    8   --   8.71968846E+01  9.19933064E+00  1.71109990E+00  7.18460218E+00
  24   24   8      O    8   --   8.11273144E+01  9.19205407E+00  1.75325732E-01  7.21418319E+00
  25   25   4      O    8   --   7.38583109E+01  9.23868427E+00 -3.61020323E+00  7.12744914E+00
  26   26   6      O    8   --   7.35389036E+01  9.09553068E+00 -1.04060466E+00  7.13869333E+00
  27   27   5      O    8   --   8.70967305E+01  9.33238819E+00  3.13978536E-02  7.20833376E+00
  28   28   1      O    8   --   8.65293557E+01  9.16175882E+00  5.14495679E-01  7.22644994E+00
  29   29   3      O    8   --   8.49162646E+01  9.17048106E+00  6.80027657E-01  7.19052606E+00
  30   30   2      O    8   --   8.11833432E+01  9.24504663E+00 -1.22290967E+00  7.22269532E+00
  31   31   9      O    8   --   8.71968736E+01  9.19932998E+00  1.71111224E+00  7.18460177E+00
  32   32   12     O    8   --   8.02859161E+01  9.11996669E+00  5.30662228E-01  7.19340471E+00
  33   33   7      O    8   --   9.04829121E+01  9.27882278E+00  4.45324420E-01  7.21746428E+00
  34   34   5      O    8   --   8.70966524E+01  9.33238917E+00  3.14050442E-02  7.20833377E+00
  35   35   4      O    8   --   7.38583354E+01  9.23868571E+00 -3.61018707E+00  7.12745028E+00
  36   36   11     O    8   --   8.74510333E+01  9.25017261E+00  3.77856597E-01  7.22815637E+00
  37   37   13     As   33  --   3.99742864E+01  2.85439086E+01  1.88029629E-01  1.20997556E+01
  38   38   13     As   33  --   3.99742840E+01  2.85439104E+01  1.88031166E-01  1.20997561E+01
  39   39   14     As   33  --   3.98770180E+01  2.97601669E+01 -1.10920701E+00  1.20988496E+01
  40   40   14     As   33  --   3.98770396E+01  2.97601688E+01 -1.10920508E+00  1.20988510E+01
  41   41   15     As   33  --   4.01782820E+01  3.25366401E+01 -1.21002245E+00  1.21155896E+01
  42   42   15     As   33  --   4.01782812E+01  3.25366427E+01 -1.21003434E+00  1.21155904E+01
  43   43   14     As   33  --   3.98770335E+01  2.97601688E+01 -1.10920366E+00  1.20988507E+01
  44   44   14     As   33  --   3.98770314E+01  2.97601678E+01 -1.10920372E+00  1.20988505E+01
  45   45   13     As   33  --   3.99742839E+01  2.85439102E+01  1.88031356E-01  1.20997559E+01
  46   46   13     As   33  --   3.99742756E+01  2.85439075E+01  1.88030839E-01  1.20997548E+01
  47   47   15     As   33  --   4.01782866E+01  3.25366435E+01 -1.21003421E+00  1.21155906E+01
  48   48   15     As   33  --   4.01782766E+01  3.25366398E+01 -1.21002530E+00  1.21155894E+01
  49   49   16     Ag   47  --   1.48899940E+02  4.43888420E+01 -9.40890599E-01  1.83906989E+01
  50   50   17     Ag   47  --   1.24559608E+02  4.47396280E+01 -5.60793122E+00  1.82821425E+01
  51   51   17     Ag   47  --   1.24559590E+02  4.47396259E+01 -5.60790352E+00  1.82821423E+01
  52   52   16     Ag   47  --   1.48899909E+02  4.43888434E+01 -9.40859288E-01  1.83906996E+01
  53   53   18     Au   79  --   1.38647415E+02  7.60662269E+01 -2.89201344E+00  1.84875653E+01
  54   54   18     Au   79  --   1.38647492E+02  7.60662312E+01 -2.89208355E+00  1.84875667E+01
  55   55   19     Au   79  --   1.55858869E+02  7.11349330E+01  1.21704315E+01  1.84515620E+01
  56   56   19     Au   79  --   1.55858883E+02  7.11349337E+01  1.21701614E+01  1.84515620E+01
  57   57   20     Tl   81  --   1.93858258E+02  8.00177433E+01  1.06111850E+00  1.41493427E+01
  58   58   21     Tl   81  --   1.98320059E+02  8.47691832E+01  4.96722937E-01  1.41616425E+01
  59   59   20     Tl   81  --   1.93858207E+02  8.00177426E+01  1.06111797E+00  1.41493424E+01
  60   60   21     Tl   81  --   1.98320073E+02  8.47691865E+01  4.96703054E-01  1.41616432E+01
------------------------------------------------------------------------------------------------
  Sum                            5.39562156E+03  1.49717745E+03 -1.32518441E-11  6.07999999E+02
```

The error bar is the root of the sum of the squares of the two changes in each element's mean. It covers the settings and the choice between these two functionals, and not the choice of how to divide space.

| Element | First run (e) | Lighter settings (e) | HSE06 (e) | ± |
| --- | --- | --- | --- | --- |
| Tl | +0.817 | +0.820 | +0.845 | 0.025 |
| Ag | +0.660 | +0.659 | +0.664 | 0.005 |
| As | +2.840 | +2.842 | +2.895 | 0.054 |
| Au | +0.511 | +0.514 | +0.530 | 0.017 |
| O | -1.168 | -1.169 | -1.192 | 0.023 |

Hirshfeld's rule divides space otherwise. It shares the density at each point among the atoms in proportion to their free, neutral densities, and usually gives smaller charges. Here it was applied to the smooth valence density of the first run.

```
* Integrated atomic properties
# Integrable properties 1 to 4
# Id   cp   ncp   Name  Z   mult     Volume            Pop             Lap          electrons
  1    1    1      O    8   --   5.68290273E+01  8.24978252E+00 -2.28685937E+00  6.31138482E+00
  2    2    2      O    8   --   5.40989863E+01  8.27880397E+00 -2.32289457E+00  6.30745570E+00
  3    3    3      O    8   --   5.80897192E+01  8.25227561E+00 -2.15065843E+00  6.31297386E+00
  4    4    4      O    8   --   5.21406818E+01  8.27769549E+00 -2.18134802E+00  6.26347627E+00
  5    5    5      O    8   --   5.71494888E+01  8.29449579E+00 -2.24157497E+00  6.30947578E+00
  6    6    6      O    8   --   5.15780403E+01  8.23980681E+00 -2.19551347E+00  6.26630012E+00
  7    7    7      O    8   --   5.86280771E+01  8.32363739E+00 -2.26738895E+00  6.31491430E+00
  8    8    8      O    8   --   5.49168129E+01  8.27046458E+00 -2.21291997E+00  6.31238668E+00
  9    9    9      O    8   --   6.03833298E+01  8.28120941E+00 -2.10676148E+00  6.31519434E+00
  10   10   3      O    8   --   5.80897192E+01  8.25227561E+00 -2.15065843E+00  6.31297386E+00
  11   11   1      O    8   --   5.68290273E+01  8.24978252E+00 -2.28685937E+00  6.31138482E+00
  12   12   10     O    8   --   5.17773930E+01  8.24644290E+00 -2.17741058E+00  6.26265088E+00
  13   13   5      O    8   --   5.71494888E+01  8.29449579E+00 -2.24157497E+00  6.30947578E+00
  14   14   11     O    8   --   5.84816034E+01  8.26823488E+00 -2.26312226E+00  6.31857519E+00
  15   15   4      O    8   --   5.21406818E+01  8.27769549E+00 -2.18134802E+00  6.26347627E+00
  16   16   9      O    8   --   6.03833298E+01  8.28120941E+00 -2.10676148E+00  6.31519434E+00
  17   17   7      O    8   --   5.86280771E+01  8.32363739E+00 -2.26738895E+00  6.31491430E+00
  18   18   12     O    8   --   5.54530870E+01  8.29481129E+00 -2.18813802E+00  6.30888135E+00
  19   19   3      O    8   --   5.80897192E+01  8.25227561E+00 -2.15065843E+00  6.31297386E+00
  20   20   10     O    8   --   5.17773930E+01  8.24644290E+00 -2.17741058E+00  6.26265088E+00
  21   21   1      O    8   --   5.68290273E+01  8.24978252E+00 -2.28685937E+00  6.31138482E+00
  22   22   7      O    8   --   5.86280771E+01  8.32363739E+00 -2.26738895E+00  6.31491430E+00
  23   23   9      O    8   --   6.03833298E+01  8.28120941E+00 -2.10676148E+00  6.31519434E+00
  24   24   8      O    8   --   5.49168129E+01  8.27046458E+00 -2.21291997E+00  6.31238668E+00
  25   25   4      O    8   --   5.21406818E+01  8.27769549E+00 -2.18134802E+00  6.26347627E+00
  26   26   6      O    8   --   5.15780403E+01  8.23980681E+00 -2.19551347E+00  6.26630012E+00
  27   27   5      O    8   --   5.71494888E+01  8.29449579E+00 -2.24157497E+00  6.30947578E+00
  28   28   1      O    8   --   5.68290273E+01  8.24978252E+00 -2.28685937E+00  6.31138482E+00
  29   29   3      O    8   --   5.80897192E+01  8.25227561E+00 -2.15065843E+00  6.31297386E+00
  30   30   2      O    8   --   5.40989863E+01  8.27880397E+00 -2.32289457E+00  6.30745570E+00
  31   31   9      O    8   --   6.03833298E+01  8.28120941E+00 -2.10676148E+00  6.31519434E+00
  32   32   12     O    8   --   5.54530870E+01  8.29481129E+00 -2.18813802E+00  6.30888135E+00
  33   33   7      O    8   --   5.86280771E+01  8.32363739E+00 -2.26738895E+00  6.31491430E+00
  34   34   5      O    8   --   5.71494888E+01  8.29449579E+00 -2.24157497E+00  6.30947578E+00
  35   35   4      O    8   --   5.21406818E+01  8.27769549E+00 -2.18134802E+00  6.26347627E+00
  36   36   11     O    8   --   5.84816034E+01  8.26823488E+00 -2.26312226E+00  6.31857519E+00
  37   37   13     As   33  --   9.82250816E+01  3.09735155E+01  5.45262190E+00  1.43668705E+01
  38   38   13     As   33  --   9.82250816E+01  3.09735155E+01  5.45262190E+00  1.43668705E+01
  39   39   14     As   33  --   1.00353202E+02  3.53155566E+01  5.37011647E+00  1.43681691E+01
  40   40   14     As   33  --   1.00353202E+02  3.53155566E+01  5.37011647E+00  1.43681691E+01
  41   41   15     As   33  --   9.87983406E+01  3.11997118E+01  5.40598212E+00  1.43767506E+01
  42   42   15     As   33  --   9.87983406E+01  3.11997118E+01  5.40598212E+00  1.43767506E+01
  43   43   14     As   33  --   1.00353202E+02  3.53155566E+01  5.37011647E+00  1.43681691E+01
  44   44   14     As   33  --   1.00353202E+02  3.53155566E+01  5.37011647E+00  1.43681691E+01
  45   45   13     As   33  --   9.82250816E+01  3.09735155E+01  5.45262190E+00  1.43668705E+01
  46   46   13     As   33  --   9.82250816E+01  3.09735155E+01  5.45262190E+00  1.43668705E+01
  47   47   15     As   33  --   9.87983406E+01  3.11997118E+01  5.40598212E+00  1.43767506E+01
  48   48   15     As   33  --   9.87983406E+01  3.11997118E+01  5.40598212E+00  1.43767506E+01
  49   49   16     Ag   47  --   1.67909289E+02  4.58394511E+01  8.27891757E-01  1.87130105E+01
  50   50   17     Ag   47  --   1.52692770E+02  4.52093720E+01  1.32961056E+00  1.87248956E+01
  51   51   17     Ag   47  --   1.52692770E+02  4.52093720E+01  1.32961056E+00  1.87248956E+01
  52   52   16     Ag   47  --   1.67909289E+02  4.58394511E+01  8.27891757E-01  1.87130105E+01
  53   53   18     Au   79  --   1.45589450E+02  1.06012211E+02  7.85455715E-01  1.87804781E+01
  54   54   18     Au   79  --   1.45589450E+02  1.06012211E+02  7.85455715E-01  1.87804781E+01
  55   55   19     Au   79  --   1.63473680E+02  7.28640533E+01  8.62646170E-01  1.87724304E+01
  56   56   19     Au   79  --   1.63473680E+02  7.28640533E+01  8.62646170E-01  1.87724304E+01
  57   57   20     Tl   81  --   2.28221335E+02  8.03646430E+01  1.82519559E+00  1.46823581E+01
  58   58   21     Tl   81  --   2.32424438E+02  7.76584603E+01  1.74094052E+00  1.46721618E+01
  59   59   20     Tl   81  --   2.28221335E+02  8.03646430E+01  1.82519559E+00  1.46823581E+01
  60   60   21     Tl   81  --   2.32424438E+02  7.76584603E+01  1.74094052E+00  1.46721618E+01
------------------------------------------------------------------------------------------------
  Sum                            5.39562156E+03  1.54376503E+03 -5.37079936E-10  6.08000007E+02
```

critic2 took 35.6 s, reading the grids included, with 16 threads (AMD EPYC).

| Element | Valence | Mean N | Hirshfeld charge (e) | Bader charge (e) |
| --- | --- | --- | --- | --- |
| Tl | 15 | 14.677 | +0.323 | +0.817 |
| Ag | 19 | 18.719 | +0.281 | +0.660 |
| As | 15 | 14.371 | +0.629 | +2.840 |
| Au | 19 | 18.776 | +0.224 | +0.511 |
| O | 6 | 6.302 | -0.302 | -1.168 |

The nominal charges are oxidation states that were assumed with the composition, and not calculated, so they need not be this structure's. Against them the mean Bader charges are Tl +0.82 for +1 (82%), Ag +0.66 for +1 (66%), As +2.84 for +5 (57%), Au +0.51 for +1 (51%) and O -1.17 for -2 (58%).

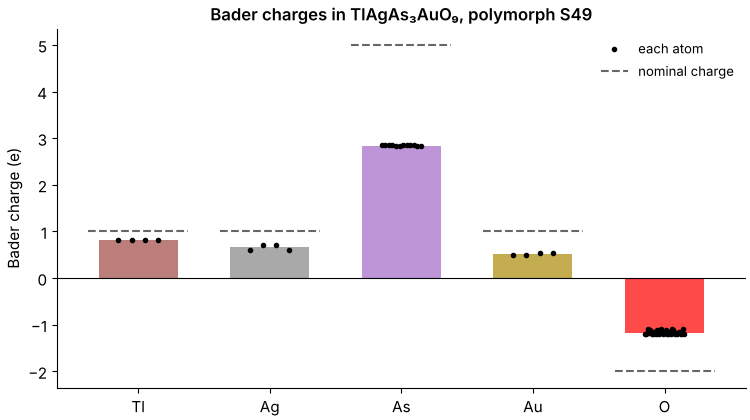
The Bader charge of each atom (dots) and each element's mean (bars), with the assumed nominal charges (dashed).

Neighbours are pairs with no third atom in the sphere that they span, and within 1.2 times either atom's nearest distance, with each distance scaled by the two covalent radii. A contact with under a fifth of the density of the densest one between the same elements is left out, as is one whose line dips twice. Along each pair's straight line the density of all electrons was interpolated, and its least value found. That lies close to the bond critical point of an unbent bond. It is low where closed shells touch, and higher where electrons are shared. Its place divides the distance into two radii.

| Pair | Distance (Å) | In the cell | Least density (e/Å³) | First radius (Å) | Second radius (Å) |
| --- | --- | --- | --- | --- | --- |
| As2–O9 | 1.812 | 4 | 1.077 | 0.85 | 0.96 |
| As1–O3 | 1.814 | 4 | 1.071 | 0.85 | 0.96 |
| As3–O9 | 1.815 | 4 | 1.071 | 0.85 | 0.96 |
| As1–O1 | 1.819 | 4 | 1.052 | 0.85 | 0.96 |
| As2–O8 | 1.823 | 4 | 1.043 | 0.86 | 0.97 |
| As3–O11 | 1.827 | 4 | 1.035 | 0.86 | 0.97 |
| As1–O5 | 1.831 | 4 | 1.026 | 0.86 | 0.97 |
| As3–O7 | 1.832 | 4 | 1.025 | 0.86 | 0.97 |
| As2–O1 | 1.835 | 4 | 1.008 | 0.86 | 0.97 |
| As3–O12 | 1.837 | 4 | 1.020 | 0.86 | 0.97 |
| As2–O3 | 1.838 | 4 | 1.016 | 0.86 | 0.97 |
| As1–O2 | 1.839 | 4 | 1.005 | 0.86 | 0.97 |
| As3–O5 | 1.846 | 4 | 0.994 | 0.87 | 0.98 |
| As1–O4 | 1.851 | 4 | 0.977 | 0.87 | 0.98 |
| As2–O7 | 1.853 | 4 | 0.975 | 0.87 | 0.98 |
| As2–O10 | 1.863 | 4 | 0.943 | 0.88 | 0.99 |
| As1–O6 | 1.874 | 4 | 0.923 | 0.88 | 0.99 |
| As3–O4 | 1.900 | 4 | 0.872 | 0.89 | 1.01 |
| Au2–O10 | 2.012 | 2 | 0.814 | 1.07 | 0.95 |
| Au2–O6 | 2.021 | 2 | 0.796 | 1.07 | 0.95 |
| Au1–O4 | 2.022 | 4 | 0.800 | 1.07 | 0.95 |
| Tl1–O2 | 2.403 | 2 | 0.341 | 1.27 | 1.13 |
| Tl2–O1 | 2.426 | 4 | 0.324 | 1.29 | 1.14 |
| Tl1–O7 | 2.471 | 4 | 0.295 | 1.31 | 1.16 |
| Ag1–O8 | 2.326 | 2 | 0.339 | 1.21 | 1.12 |
| Ag1–O5 | 2.331 | 4 | 0.337 | 1.21 | 1.12 |
| Ag2–O3 | 2.519 | 4 | 0.216 | 1.31 | 1.21 |
| Ag2–O12 | 2.582 | 2 | 0.199 | 1.34 | 1.24 |
| Tl1–Ag1 | 2.853 | 2 | 0.251 | 1.48 | 1.37 |
| Tl2–Ag1 | 2.938 | 2 | 0.217 | 1.53 | 1.41 |
| Au1–Au2 | 3.019 | 4 | 0.212 | 1.51 | 1.51 |
| Ag2–Au2 | 3.041 | 2 | 0.166 | 1.46 | 1.58 |
| Ag2–Au1 | 3.106 | 4 | 0.148 | 1.49 | 1.62 |
| Tl2–Tl2 | 3.316 | 1 | 0.122 | 1.66 | 1.66 |
| Tl1–Tl1 | 3.372 | 1 | 0.116 | 1.69 | 1.69 |
| Ag2–Ag2 | 3.470 | 1 | 0.062 | 1.74 | 1.74 |

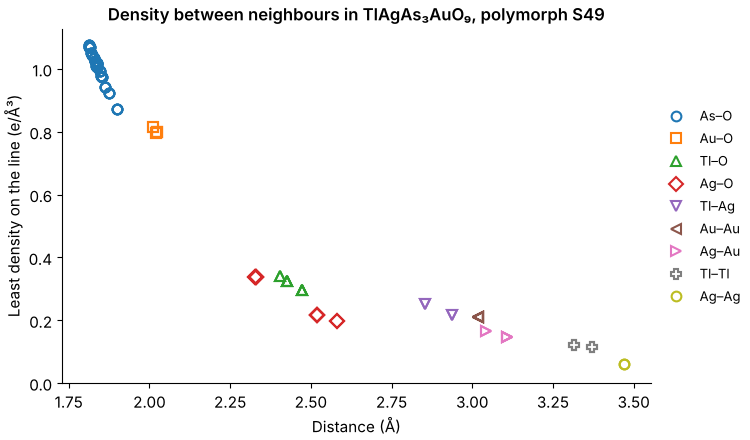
The least electron density on the straight line between each pair of neighbours, against their distance.

This is the density in e/Å³ along the densest contact of each pair of elements, against the share of the way from the first atom to the second.

| Share | As–O, 1.81 Å | Au–O, 2.01 Å | Tl–O, 2.40 Å | Ag–O, 2.33 Å | Tl–Ag, 2.85 Å | Au–Au, 3.02 Å | Ag–Au, 3.04 Å | Tl–Tl, 3.32 Å | Ag–Ag, 3.47 Å |
| --- | --- | --- | --- | --- | --- | --- | --- | --- | --- |
| 0.15 | 63.1 | 79.7 | 35.7 | 20.8 | 20.9 | 16.5 | 13.5 | 13.8 | 10 |
| 0.20 | 26.6 | 24.2 | 15.3 | 13.2 | 8.84 | 6.88 | 6.05 | 4.98 | 3.56 |
| 0.25 | 10 | 12.1 | 7.42 | 7.15 | 3.64 | 2.92 | 2.36 | 1.84 | 1.23 |
| 0.30 | 4.02 | 6.46 | 3.48 | 3.44 | 1.6 | 1.31 | 0.964 | 0.778 | 0.47 |
| 0.35 | 1.97 | 3.39 | 1.68 | 1.64 | 0.81 | 0.646 | 0.442 | 0.38 | 0.209 |
| 0.40 | 1.29 | 1.85 | 0.871 | 0.831 | 0.473 | 0.361 | 0.244 | 0.213 | 0.111 |
| 0.45 | 1.09 | 1.13 | 0.51 | 0.477 | 0.318 | 0.244 | 0.174 | 0.142 | 0.0719 |
| 0.50 | 1.1 | 0.854 | 0.364 | 0.35 | 0.257 | 0.212 | 0.171 | 0.122 | 0.0621 |
| 0.55 | 1.24 | 0.827 | 0.347 | 0.356 | 0.264 | 0.246 | 0.223 | 0.142 | 0.0719 |
| 0.60 | 1.51 | 0.992 | 0.437 | 0.469 | 0.358 | 0.365 | 0.349 | 0.213 | 0.111 |
| 0.65 | 1.97 | 1.37 | 0.663 | 0.727 | 0.632 | 0.651 | 0.631 | 0.38 | 0.209 |
| 0.70 | 2.67 | 2 | 1.12 | 1.23 | 1.34 | 1.31 | 1.27 | 0.778 | 0.47 |
| 0.75 | 3.68 | 3.01 | 1.95 | 2.11 | 3.15 | 2.92 | 2.83 | 1.84 | 1.23 |
| 0.80 | 4.98 | 4.46 | 3.37 | 3.59 | 7.59 | 6.87 | 6.68 | 4.98 | 3.56 |
| 0.85 | 6.71 | 6.3 | 5.5 | 5.71 | 15.2 | 16.5 | 16.1 | 13.8 | 10 |

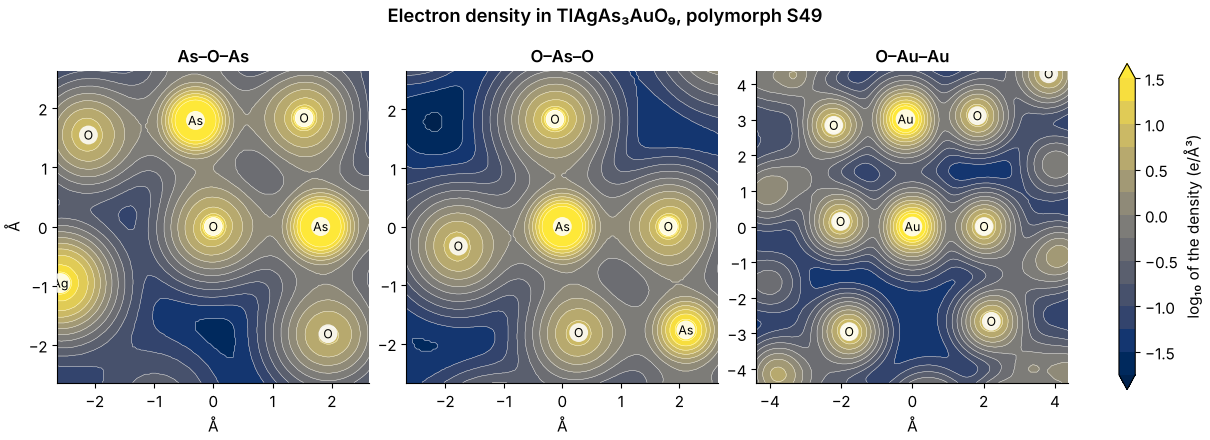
The density of all electrons in planes through As–O–As, O–As–O and O–Au–Au, with contours a quarter of a decade apart. Atoms within 0.35 Å of a plane are labelled.

The electron localisation function, ELF, is near 1 where electrons pair, 0.5 in a uniform gas, and near 0 between closed shells. It was found from the smooth valence orbitals on a grid of 54×54×84 points, so it is only qualitative near a nucleus, and means nothing inside the cores. These are its values along the same lines.

| Share | As–O | Au–O | Tl–O | Ag–O | Tl–Ag | Au–Au | Ag–Au | Tl–Tl | Ag–Ag |
| --- | --- | --- | --- | --- | --- | --- | --- | --- | --- |
| 0.25 | 0.42 | 0.60 | 0.14 | 0.62 | 0.20 | 0.53 | 0.51 | 0.30 | 0.41 |
| 0.30 | 0.52 | 0.53 | 0.18 | 0.55 | 0.35 | 0.45 | 0.37 | 0.41 | 0.26 |
| 0.35 | 0.62 | 0.41 | 0.27 | 0.42 | 0.44 | 0.36 | 0.23 | 0.38 | 0.16 |
| 0.40 | 0.68 | 0.28 | 0.31 | 0.25 | 0.41 | 0.27 | 0.14 | 0.29 | 0.09 |
| 0.45 | 0.71 | 0.18 | 0.23 | 0.12 | 0.31 | 0.18 | 0.10 | 0.18 | 0.05 |
| 0.50 | 0.72 | 0.17 | 0.13 | 0.08 | 0.20 | 0.14 | 0.13 | 0.13 | 0.04 |
| 0.55 | 0.75 | 0.27 | 0.15 | 0.14 | 0.14 | 0.19 | 0.24 | 0.18 | 0.05 |
| 0.60 | 0.79 | 0.54 | 0.36 | 0.39 | 0.16 | 0.28 | 0.34 | 0.29 | 0.09 |
| 0.65 | 0.82 | 0.77 | 0.65 | 0.70 | 0.25 | 0.37 | 0.39 | 0.38 | 0.16 |
| 0.70 | 0.81 | 0.84 | 0.83 | 0.85 | 0.39 | 0.45 | 0.45 | 0.41 | 0.26 |
| 0.75 | 0.76 | 0.83 | 0.87 | 0.87 | 0.54 | 0.53 | 0.53 | 0.30 | 0.41 |

| Pair | Mean ELF where the density is least |
| --- | --- |
| As–O | 0.69 |
| Au–O | 0.21 |
| Tl–O | 0.12 |
| Ag–O | 0.08 |
| Tl–Ag | 0.16 |
| Au–Au | 0.14 |
| Ag–Au | 0.10 |
| Tl–Tl | 0.13 |
| Ag–Ag | 0.04 |

Its maxima above 0.6 that lie over 0.45 Å from every nucleus mark bonding pairs, lone pairs, or the closed outer shell of an anion or a cation. One this close to a heavy atom can lie inside its core. In a void with almost no density the function is unreliable. Those over 0.5 Å beyond the nearest atom's covalent radius aren't listed. This is the highest beside each site.

| Nearest site | ELF | Fractional position | Distance (Å) | Next nearest | Its distance (Å) |
| --- | --- | --- | --- | --- | --- |
| O4 | 0.90 | 0.352 0.593 0.845 | 0.61 | Au1 | 2.12 |
| O6 | 0.90 | 0.259 0.259 0.833 | 0.60 | As1 | 2.09 |
| O10 | 0.90 | 0.407 0.407 0.167 | 0.65 | As2 | 2.07 |
| O9 | 0.90 | 0.259 0.019 0.845 | 0.62 | As3 | 2.08 |
| O12 | 0.90 | 0.944 0.926 0.845 | 0.60 | As3 | 2.08 |
| O8 | 0.89 | 0.352 0.370 0.345 | 0.59 | As2 | 2.02 |
| O5 | 0.89 | 0.111 0.630 0.655 | 0.60 | As1 | 2.02 |
| O11 | 0.89 | 0.019 0.019 0.357 | 0.57 | As3 | 2.12 |
| O3 | 0.89 | 0.926 0.685 0.845 | 0.62 | As2 | 2.09 |
| O7 | 0.89 | 0.741 0.315 0.643 | 0.62 | As3 | 2.15 |
| O1 | 0.89 | 0.556 0.037 0.345 | 0.61 | As1 | 2.02 |
| O2 | 0.89 | 0.704 0.704 0.345 | 0.65 | As1 | 2.06 |
| Au1 | 0.65 | 0.352 0.648 0.024 | 0.51 | O4 | 1.74 |
| Au2 | 0.65 | 0.704 0.704 0.036 | 0.51 | O6 | 1.68 |
| Ag1 | 0.63 | 0.259 0.167 0.393 | 0.52 | O5 | 1.81 |
| Ag2 | 0.63 | 0.185 0.093 0.036 | 0.53 | O3 | 2.00 |

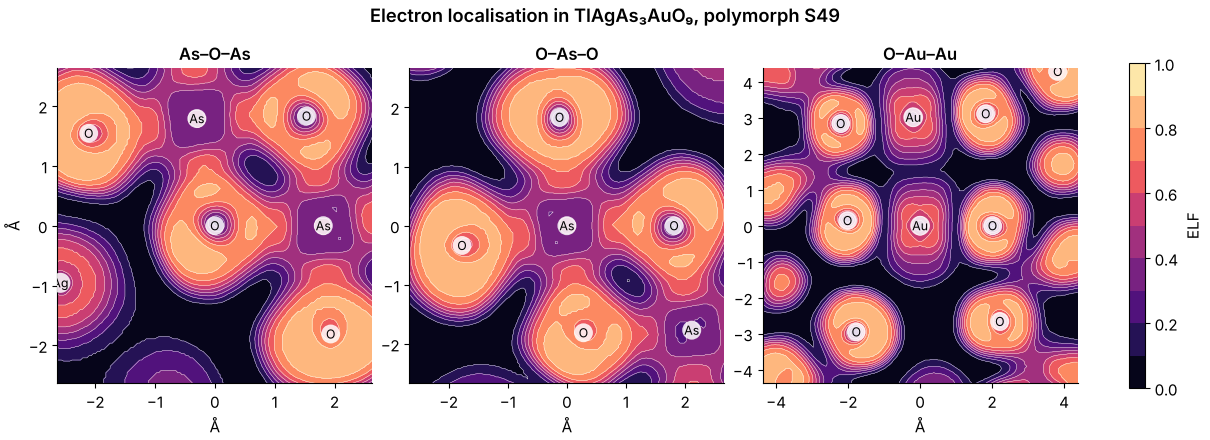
The electron localisation function of the valence electrons in planes through As–O–As, O–As–O and O–Au–Au. Atoms within 0.35 Å of a plane are labelled, and values inside their cores mean nothing. Any specks or ragged edges where the density is low are numerical noise.

VASP averages an electron's electrostatic energy in the smooth density over a small sphere round each nucleus. Between atoms of one element, a lower energy tends to bind the core electrons more tightly. It isn't a core level, which also feels exchange and correlation, and the true shape of the atom's own shells inside its sphere. So calculated core levels can split by more or less. These are VASP's values in eV, with the atoms in order of atomic number.

```
 average (electrostatic) potential at core
       1-120.8675       2-120.9977       3-120.6515       4-121.4344       5-120.8817
       6-121.3449       7-120.7342       8-120.7091       9-120.5005      10-120.6515
      11-120.8675      12-121.3699      13-120.8817      14-120.6820      15-121.4344
      16-120.5005      17-120.7342      18-120.6825      19-120.6515      20-121.3699
      21-120.8675      22-120.7342      23-120.5005      24-120.7091      25-121.4344
      26-121.3449      27-120.8817      28-120.8675      29-120.6515      30-120.9977
      31-120.5005      32-120.6825      33-120.7342      34-120.8817      35-121.4344
      36-120.6820      37 -40.1113      38 -40.1113      39 -39.9338      40 -39.9338
      41 -39.9414      42 -39.9414      43 -39.9338      44 -39.9338      45 -40.1113
      46 -40.1113      47 -39.9414      48 -39.9414      49 -94.6698      50 -93.8086
      51 -93.8086      52 -94.6698      53 -95.1435      54 -95.1435      55 -94.8265
      56 -94.8265      57 -54.6550      58 -54.6759      59 -54.6550      60 -54.6759
```

| Site | Energy at the core (eV) | Below the element's mean (eV) | Madelung potential of the Bader charges (V) | Of the nominal charges (V) |
| --- | --- | --- | --- | --- |
| Tl1 | -54.655 | -0.01 | -8.28 | -13.09 |
| Tl2 | -54.676 | +0.01 | -7.98 | -12.56 |
| Ag1 | -94.670 | +0.43 | -6.60 | -12.27 |
| Ag2 | -93.809 | -0.43 | -8.73 | -12.56 |
| As1 | -40.111 | +0.12 | -30.56 | -52.65 |
| As2 | -39.934 | -0.06 | -30.59 | -52.41 |
| As3 | -39.941 | -0.05 | -30.10 | -51.87 |
| Au1 | -95.144 | +0.16 | -7.25 | -12.73 |
| Au2 | -94.826 | -0.16 | -8.21 | -13.80 |
| O1 | -120.868 | -0.02 | +16.78 | +28.38 |
| O2 | -120.998 | +0.11 | +16.47 | +27.55 |
| O3 | -120.651 | -0.23 | +16.26 | +29.17 |
| O4 | -121.434 | +0.55 | +15.04 | +28.26 |
| O5 | -120.882 | 0.00 | +16.59 | +28.56 |
| O6 | -121.345 | +0.46 | +15.06 | +28.07 |
| O7 | -120.734 | -0.15 | +16.20 | +27.35 |
| O8 | -120.709 | -0.18 | +16.72 | +28.68 |
| O9 | -120.501 | -0.38 | +16.08 | +29.10 |
| O10 | -121.370 | +0.49 | +15.16 | +28.19 |
| O11 | -120.682 | -0.20 | +16.89 | +28.78 |
| O12 | -120.683 | -0.20 | +16.52 | +29.61 |

The Madelung potentials are Ewald sums over point charges at the other nuclei. A higher one binds electrons more tightly, but it leaves out the atom's own charge and the shapes of its neighbours, so it need not follow small shifts. Their energy, E = ½ Σ qV, is -14.83 eV per atom with the Bader charges and -44.52 with the nominal ones.

## Thermal expansion and heat capacity of polymorph S49

The phonons here are calculated in the learned interatomic potential that was used for the structure search.

A harmonic crystal doesn't expand. A real one does because its frequencies change with strain, so that straining it can lower the phonons' free energy at the cost of some elastic energy. Two routes are taken. The first expands to first order about the static structure, which gives every direction. The second finds the least of the free energy over several volumes, which also gives the bulk modulus against temperature, but it keeps the static shape of the cell at each volume. Neither includes the change of frequency that the phonons' own amplitudes bring.

### Polymorph S49

The structure (C2/m, 60 atoms) was taken from DFT and relaxed again in the learned potential, since phonons need a structure at rest in the forces that are used. Its volume went from 13.326 to 13.181 Å³ per atom, a change of −1.1%, and the furthest that an atom moved within the cell was 0.081 Å. The conventional cell is then a = 14.504, b = 8.376 and c = 13.739 Å, with α = 90.0°, β = 108.6° and γ = 90.0°.

The force constants come from moving each of the 60 atoms of the primitive cell by ±0.02 Å along three axes, in a supercell of 3000 atoms whose shortest repeat is 36.5 Å. On a mesh of 8×8×4 wave vectors, which avoids Γ, the frequencies reach 26.08 THz and average 12.03 THz. As interpolated, the lowest is imaginary, at 0.10i THz, and the 0.00% of the modes that are imaginary or under 0.1 THz are left out of every sum.

The softest interpolated modes were calculated again in supercells that hold their wave vectors, which are given in the conventional cell's reciprocal axes.

| q | Atoms in the supercell | Lowest mode as interpolated (THz) | Calculated directly (THz) |
| --- | --- | --- | --- |
| (0, 0, 1/5) | 300 | 0.33i | 0.14 |
| (0, 0, 1/4) | 240 | 0.33i | 0.17 |

The mesh's modes are spread as follows, per atom of the crystal. Each mode is divided among the elements by their shares of its kinetic energy.

| Frequency (THz) | All | O | As | Ag | Au | Tl |
| --- | --- | --- | --- | --- | --- | --- |
| 0.00 to 0.87 | 0.0133 | 0.0019 | 0.0029 | 0.0017 | 0.0025 | 0.0043 |
| 0.87 to 1.74 | 0.1871 | 0.0064 | 0.0101 | 0.0580 | 0.0176 | 0.0949 |
| 1.74 to 2.61 | 0.2461 | 0.0089 | 0.0126 | 0.0884 | 0.0750 | 0.0611 |
| 2.61 to 3.48 | 0.1844 | 0.0205 | 0.0327 | 0.0427 | 0.0579 | 0.0307 |
| 3.48 to 4.35 | 0.0809 | 0.0200 | 0.0378 | 0.0050 | 0.0144 | 0.0036 |
| 4.35 to 5.22 | 0.0897 | 0.0270 | 0.0487 | 0.0016 | 0.0098 | 0.0026 |
| 5.22 to 6.08 | 0.0698 | 0.0201 | 0.0425 | 0.0006 | 0.0056 | 0.0010 |
| 6.08 to 6.95 | 0.0806 | 0.0213 | 0.0518 | 0.0004 | 0.0067 | 0.0005 |
| 6.95 to 7.82 | 0.0474 | 0.0172 | 0.0268 | 0.0002 | 0.0029 | 0.0002 |
| 7.82 to 8.69 | 0.1297 | 0.1061 | 0.0221 | 0.0003 | 0.0010 | 0.0001 |
| 8.69 to 9.56 | 0.1453 | 0.1144 | 0.0289 | 0.0003 | 0.0015 | 0.0002 |
| 9.56 to 10.43 | 0.1236 | 0.0934 | 0.0290 | 0.0003 | 0.0007 | 0.0002 |
| 10.43 to 11.30 | 0.1280 | 0.0902 | 0.0367 | 0.0002 | 0.0008 | 0.0001 |
| 11.30 to 12.17 | 0.0755 | 0.0371 | 0.0380 | 0.0001 | 0.0003 | 0.0000 |
| 12.17 to 13.04 | 0.0790 | 0.0383 | 0.0403 | 0.0000 | 0.0003 | 0.0000 |
| 13.04 to 13.91 | 0.0600 | 0.0390 | 0.0206 | 0.0000 | 0.0003 | 0.0000 |
| 13.91 to 14.78 | 0.0382 | 0.0266 | 0.0111 | 0.0000 | 0.0004 | 0.0000 |
| 14.78 to 15.65 | 0.0418 | 0.0346 | 0.0069 | 0.0000 | 0.0003 | 0.0000 |
| 15.65 to 16.52 | 0.0906 | 0.0874 | 0.0030 | 0.0000 | 0.0001 | 0.0000 |
| 16.52 to 17.39 | 0.1014 | 0.0903 | 0.0110 | 0.0000 | 0.0001 | 0.0000 |
| 17.39 to 18.25 | 0.1574 | 0.1382 | 0.0188 | 0.0000 | 0.0003 | 0.0000 |
| 18.25 to 19.12 | 0.1236 | 0.1062 | 0.0171 | 0.0000 | 0.0002 | 0.0000 |
| 19.12 to 19.99 | 0.1129 | 0.0994 | 0.0133 | 0.0000 | 0.0001 | 0.0000 |
| 19.99 to 20.86 | 0.0978 | 0.0894 | 0.0083 | 0.0000 | 0.0000 | 0.0000 |
| 20.86 to 21.73 | 0.0780 | 0.0675 | 0.0105 | 0.0000 | 0.0000 | 0.0000 |
| 21.73 to 22.60 | 0.1783 | 0.1659 | 0.0123 | 0.0000 | 0.0000 | 0.0000 |
| 22.60 to 23.47 | 0.1052 | 0.1011 | 0.0040 | 0.0000 | 0.0000 | 0.0000 |
| 23.47 to 24.34 | 0.0660 | 0.0645 | 0.0010 | 0.0000 | 0.0005 | 0.0000 |
| 24.34 to 25.21 | 0.0668 | 0.0655 | 0.0009 | 0.0000 | 0.0005 | 0.0000 |
| 25.21 to 26.08 | 0.0016 | 0.0014 | 0.0001 | 0.0000 | 0.0000 | 0.0000 |

#### Heat capacity and entropy

With x = hν/kT, a mode adds k·x²eˣ/(eˣ − 1)² to the heat capacity, k[x/(eˣ − 1) − ln(1 − e⁻ˣ)] to the entropy, and hν/2 + kT ln(1 − e⁻ˣ) to the free energy. These are averaged over the mesh, and given per atom. The mean square frequency is 201.36 THz², which corresponds to a Debye temperature of (h/k)·√(5⟨ν²⟩/3) = 879 K.

| T (K) | Free energy (meV) | Energy (meV) | Entropy (k) | Cv (k) | Cv (J/(g K)) |
| --- | --- | --- | --- | --- | --- |
| 0 | 74.64 | 74.64 | 0.0000 | 0.0000 | 0.0000 |
| 30 | 74.54 | 74.89 | 0.1359 | 0.2836 | 0.0403 |
| 40 | 74.38 | 75.19 | 0.2352 | 0.4093 | 0.0581 |
| 50 | 74.13 | 75.59 | 0.3382 | 0.5157 | 0.0733 |
| 75 | 73.13 | 76.95 | 0.5910 | 0.7397 | 0.1051 |
| 100 | 71.59 | 78.76 | 0.8317 | 0.9416 | 0.1338 |
| 125 | 69.55 | 81.00 | 1.0626 | 1.1336 | 0.1610 |
| 150 | 67.02 | 83.64 | 1.2857 | 1.3172 | 0.1871 |
| 200 | 60.55 | 90.05 | 1.7116 | 1.6509 | 0.2345 |
| 250 | 52.31 | 97.78 | 2.1107 | 1.9263 | 0.2736 |
| 300 | 42.41 | 106.57 | 2.4818 | 2.1420 | 0.3043 |
| 350 | 30.96 | 116.17 | 2.8250 | 2.3072 | 0.3277 |
| 400 | 18.10 | 126.39 | 3.1417 | 2.4335 | 0.3457 |
| 450 | 3.93 | 137.10 | 3.4342 | 2.5306 | 0.3595 |
| 500 | −11.46 | 148.17 | 3.7049 | 2.6061 | 0.3702 |
| 600 | −45.53 | 171.12 | 4.1902 | 2.7131 | 0.3854 |
| 700 | −83.50 | 194.82 | 4.6140 | 2.7828 | 0.3953 |
| 800 | −124.91 | 219.02 | 4.9889 | 2.8304 | 0.4021 |
| 900 | −169.37 | 243.56 | 5.3243 | 2.8641 | 0.4069 |
| 1000 | −216.58 | 268.36 | 5.6275 | 2.8888 | 0.4104 |

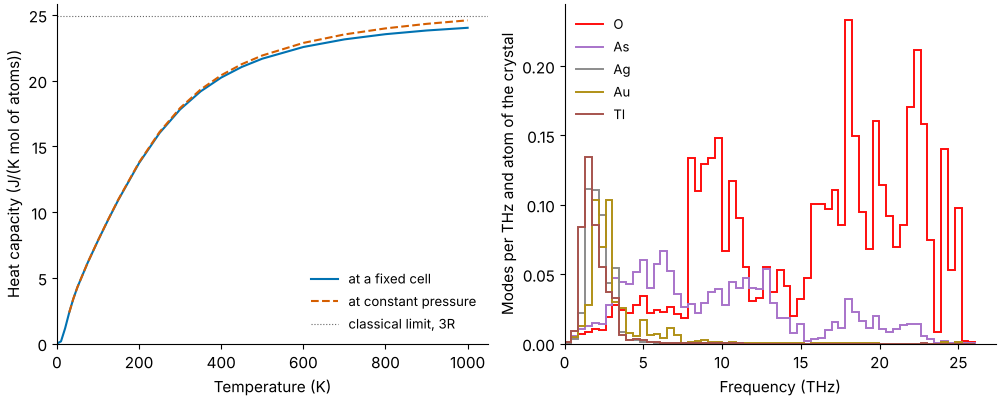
The lattice's heat capacity in S49 (left), and the density of the phonons from which it comes, divided among the elements by their shares of each mode's kinetic energy (right).

#### Stiffness

The cell was strained by ±0.6% in each of the six Voigt directions, with shears as engineering strains, and its atoms were relaxed each time. x, y and z are the Cartesian axes in which the conventional cell's unit vectors are a = (1.000, 0.000, −0.001), b = (0.000, 1.000, 0.000), c = (−0.319, 0.000, 0.948). Stresses are in GPa, and positive in tension.

| Strain | xx | yy | zz | yz | xz | xy | Energy (meV/atom) | Largest shift (Å) |
| --- | --- | --- | --- | --- | --- | --- | --- | --- |
| +xx | 1.356 | 0.521 | 0.181 | 0.000 | 0.014 | 0.000 | 0.335 | 0.014 |
| −xx | −1.392 | −0.541 | −0.196 | 0.000 | −0.011 | 0.000 | 0.342 | 0.013 |
| +yy | 0.523 | 1.316 | 0.131 | 0.000 | 0.014 | 0.000 | 0.326 | 0.012 |
| −yy | −0.539 | −1.346 | −0.136 | 0.000 | −0.016 | 0.000 | 0.330 | 0.012 |
| +zz | 0.174 | 0.128 | 0.526 | 0.000 | 0.033 | 0.000 | 0.131 | 0.027 |
| −zz | −0.202 | −0.140 | −0.581 | 0.000 | −0.024 | 0.000 | 0.141 | 0.026 |
| +yz | 0.001 | 0.001 | 0.004 | 0.041 | 0.000 | 0.015 | 0.010 | 0.029 |
| −yz | 0.001 | 0.001 | 0.004 | −0.041 | 0.000 | −0.015 | 0.010 | 0.029 |
| +xz | 0.010 | 0.014 | 0.022 | 0.000 | 0.063 | 0.000 | 0.015 | 0.017 |
| −xz | −0.015 | −0.016 | −0.035 | 0.000 | −0.064 | 0.000 | 0.015 | 0.017 |
| +xy | −0.001 | −0.001 | −0.001 | 0.015 | 0.000 | 0.411 | 0.102 | 0.006 |
| −xy | −0.001 | −0.001 | −0.001 | −0.015 | 0.001 | −0.411 | 0.102 | 0.006 |

Each column of the stiffness is the difference between two such stresses over 0.012. So C₁₁ = (1.356 − (−1.392))/0.012 = 229.0 GPa. Making the matrix symmetric and giving it the relaxed structure's symmetry changes no entry by more than 0.1 GPa.

| C (GPa) | xx | yy | zz | yz | xz | xy |
| --- | --- | --- | --- | --- | --- | --- |
| xx | 229.0 | 88.5 | 31.3 | 0.0 | 2.1 | 0.0 |
| yy | 88.5 | 221.8 | 22.3 | 0.0 | 2.5 | 0.0 |
| zz | 31.3 | 22.3 | 92.2 | 0.0 | 4.7 | 0.0 |
| yz | 0.0 | 0.0 | 0.0 | 6.9 | 0.0 | 2.6 |
| xz | 2.1 | 2.5 | 4.7 | 0.0 | 10.6 | 0.0 |
| xy | 0.0 | 0.0 | 0.0 | 2.6 | 0.0 | 68.6 |

Its least eigenvalue is 6.8 GPa, so it resists every strain. Its inverse is the compliance S, and one over the sum of S's upper left nine entries is the static bulk modulus under even pressure, 68.7 GPa.

#### Grüneisen parameters

The force constants were calculated again in each of the twelve strained cells. A mode with eigenvector e and angular frequency ω then has γᵢ = −⟨e|∂D/∂εᵢ|e⟩/(2ω²) = −∂ln ω/∂εᵢ, where D is the dynamical matrix, and its volume parameter is the mean of γ along x, y and z. The optical modes at Γ are these. Each tensor is given the relaxed structure's symmetry, since a supercell can have less. Modes within 0.005 THz share their mean. No separate long-range electric term is added to the phonons, so the splitting of longitudinal from transverse optical modes is missing at Γ and rough near it.

| Mode | THz | Mostly | γ xx | γ yy | γ zz | γ volume |
| --- | --- | --- | --- | --- | --- | --- |
| 4 | 0.73 | Tl 46% | −0.86 | −1.67 | −4.66 | −2.40 |
| 5 | 0.90 | As 45% | 4.32 | 2.75 | 7.65 | 4.90 |
| 6 | 1.15 | Tl 81% | 6.17 | −0.50 | 9.08 | 4.92 |
| 7 | 1.33 | Tl 85% | 0.31 | 0.90 | 0.06 | 0.42 |
| 8 | 1.37 | Ag 73% | 2.19 | 0.68 | −0.20 | 0.89 |
| 9 | 1.37 | Ag 82% | 0.69 | −0.17 | −0.02 | 0.17 |
| 10 | 1.38 | Tl 84% | 0.69 | −0.17 | −0.02 | 0.17 |
| 11 | 1.46 | Tl 91% | 3.63 | 0.80 | 4.78 | 3.07 |
| 12 | 1.70 | Ag 87% | 2.33 | 1.11 | 0.88 | 1.44 |
| 13 | 1.70 | Ag 54% | 1.58 | 0.10 | 0.89 | 0.86 |
| 14 | 1.79 | Ag 43% | 0.09 | 0.09 | 1.11 | 0.43 |
| 15 | 1.84 | Tl 57% | 2.08 | 1.70 | 3.07 | 2.28 |
| 16 | 1.86 | Ag 42% | 1.18 | 0.26 | 0.12 | 0.52 |
| 17 | 1.88 | Tl 62% | 1.53 | 1.18 | 0.80 | 1.17 |
| 18 | 2.00 | Au 59% | 1.66 | 1.92 | 1.27 | 1.62 |
| 19 | 2.01 | Tl 48% | 0.44 | 0.97 | 2.10 | 1.17 |
| 20 | 2.13 | Au 85% | 0.33 | 0.35 | 0.40 | 0.36 |
| 21 | 2.15 | Ag 71% | 0.80 | 0.36 | 1.86 | 1.01 |
| 22 | 2.29 | Ag 80% | 2.85 | 2.10 | 3.59 | 2.84 |
| 23 | 2.43 | Ag 34% | 1.29 | 0.68 | 1.71 | 1.22 |
| 24 | 2.43 | Au 34% | 1.29 | 0.68 | 1.71 | 1.22 |
| 25 | 2.49 | Au 93% | 1.96 | 1.07 | 0.04 | 1.02 |
| 26 | 2.54 | Tl 74% | 1.65 | 1.40 | 1.57 | 1.54 |
| 27 | 2.57 | Ag 73% | 1.68 | 1.90 | 3.72 | 2.43 |
| 28 | 2.66 | Au 91% | 1.75 | 0.91 | 0.13 | 0.93 |
| 29 | 2.67 | Au 92% | 2.63 | 2.07 | 0.60 | 1.77 |
| 30 | 2.75 | Tl 77% | 1.33 | 0.49 | 1.20 | 1.01 |
| 31 | 2.79 | Ag 62% | 2.63 | 0.99 | 4.29 | 2.64 |
| 32 | 2.91 | Au 82% | 2.21 | 1.55 | 0.68 | 1.48 |
| 33 | 2.93 | As 35% | 0.39 | 0.07 | 1.06 | 0.51 |
| 34 | 3.08 | Tl 36% | 1.73 | 0.71 | 4.07 | 2.17 |
| 35 | 3.18 | Au 61% | 0.63 | 0.24 | 0.68 | 0.51 |
| 36 | 3.19 | Ag 56% | 1.98 | 3.35 | 4.05 | 3.13 |
| 37 | 3.20 | Tl 40% | 1.19 | 0.85 | 1.18 | 1.07 |
| 38 | 3.34 | Ag 79% | 2.60 | 3.41 | 3.10 | 3.04 |
| 39 | 3.46 | Au 48% | 1.12 | 0.52 | 2.15 | 1.26 |
| 40 | 3.62 | Au 55% | 0.46 | 0.42 | 1.02 | 0.63 |
| 41 | 4.51 | As 60% | 0.54 | 0.42 | 0.40 | 0.45 |
| 42 | 4.60 | As 47% | 1.25 | 1.34 | 1.32 | 1.31 |
| 43 | 4.68 | As 58% | 0.60 | 0.45 | 0.38 | 0.48 |
| 44 | 4.77 | As 42% | 0.54 | 0.76 | 0.86 | 0.72 |
| 45 | 4.97 | As 86% | 0.10 | 0.16 | 0.27 | 0.18 |
| 46 | 4.99 | As 87% | 0.12 | 0.16 | 0.24 | 0.17 |
| 47 | 5.06 | As 86% | −0.06 | −0.10 | 0.04 | −0.04 |
| 48 | 5.09 | As 87% | −0.10 | −0.02 | 0.10 | −0.01 |
| 49 | 5.22 | As 51% | 0.76 | 0.85 | 0.53 | 0.71 |
| 50 | 5.56 | As 61% | 0.38 | 0.22 | 0.26 | 0.29 |
| 51 | 5.81 | O 34% | 0.17 | 0.60 | 0.44 | 0.40 |
| 52 | 6.28 | As 47% | 0.49 | 0.36 | 0.09 | 0.31 |
| 53 | 6.41 | As 95% | 0.35 | 0.41 | 0.21 | 0.32 |
| 54 | 6.43 | As 89% | 0.42 | 0.38 | 0.21 | 0.34 |
| 55 | 6.52 | As 41% | 0.50 | 0.59 | 0.25 | 0.45 |
| 56 | 6.63 | As 42% | 0.47 | 0.58 | 0.29 | 0.45 |
| 57 | 7.35 | O 52% | 0.24 | 1.88 | 0.23 | 0.78 |
| 58 | 7.40 | O 55% | 0.16 | 1.79 | 0.05 | 0.66 |
| 59 | 7.46 | O 51% | 1.83 | 0.25 | 0.21 | 0.76 |
| 60 | 7.47 | O 53% | 1.01 | 1.00 | 0.17 | 0.73 |
| 61 | 7.48 | O 50% | 1.01 | 1.00 | 0.17 | 0.73 |
| 62 | 7.77 | O 54% | 1.76 | 0.08 | 0.43 | 0.76 |
| 63 | 7.80 | O 66% | 0.21 | 1.46 | 0.07 | 0.58 |
| 64 | 7.81 | O 53% | 1.73 | 0.06 | 0.43 | 0.74 |
| 65 | 7.94 | O 93% | 1.04 | 1.00 | 0.24 | 0.76 |
| 66 | 7.97 | O 76% | 0.80 | 1.07 | 0.21 | 0.69 |
| 67 | 8.27 | O 94% | 1.39 | 0.88 | 0.26 | 0.84 |
| 68 | 8.27 | O 95% | 1.39 | 0.88 | 0.26 | 0.84 |
| 69 | 8.43 | O 94% | 0.97 | 1.22 | −0.13 | 0.69 |
| 70 | 8.68 | O 90% | 0.98 | 1.11 | 0.01 | 0.70 |
| 71 | 8.79 | O 90% | 1.01 | 1.05 | −0.09 | 0.66 |
| 72 | 8.82 | O 95% | 0.85 | 0.95 | 0.09 | 0.63 |
| 73 | 9.22 | O 84% | 1.55 | 0.73 | 0.08 | 0.78 |
| 74 | 9.24 | O 84% | 1.53 | 0.74 | 0.11 | 0.80 |
| 75 | 9.30 | O 84% | 0.89 | 1.34 | 0.11 | 0.78 |
| 76 | 9.42 | O 77% | 0.75 | 1.19 | 0.18 | 0.71 |
| 77 | 9.53 | O 82% | 0.44 | 1.44 | 0.21 | 0.70 |
| 78 | 9.72 | O 95% | 1.02 | 0.83 | 0.16 | 0.67 |
| 79 | 9.73 | O 88% | 0.54 | 1.24 | 0.14 | 0.64 |
| 80 | 9.75 | O 81% | 0.95 | 0.93 | 0.16 | 0.68 |
| 81 | 9.79 | O 83% | 1.27 | 0.59 | 0.24 | 0.70 |
| 82 | 9.81 | O 81% | 1.26 | 0.59 | 0.30 | 0.72 |
| 83 | 10.66 | As 55% | 1.47 | 1.22 | 0.18 | 0.96 |
| 84 | 10.68 | As 51% | 1.47 | 1.19 | 0.15 | 0.94 |
| 85 | 10.97 | O 61% | 1.22 | 1.38 | 0.12 | 0.91 |
| 86 | 11.03 | O 65% | 1.33 | 1.23 | 0.10 | 0.88 |
| 87 | 11.25 | O 73% | 0.81 | 0.56 | 0.05 | 0.47 |
| 88 | 11.28 | O 75% | 0.80 | 0.53 | 0.11 | 0.48 |
| 89 | 11.40 | O 77% | 1.21 | 1.11 | 0.15 | 0.82 |
| 90 | 11.47 | O 85% | 1.20 | 1.05 | 0.14 | 0.79 |
| 91 | 11.51 | O 65% | 0.66 | 0.99 | 0.13 | 0.60 |
| 92 | 11.58 | O 64% | 0.66 | 0.92 | 0.09 | 0.56 |
| 93 | 11.67 | O 72% | 0.67 | 0.83 | 0.16 | 0.56 |
| 94 | 11.76 | O 65% | 0.80 | 0.80 | 0.17 | 0.59 |
| 95 | 11.84 | O 65% | 0.70 | 0.85 | 0.09 | 0.54 |
| 96 | 11.87 | O 66% | 0.87 | 0.76 | 0.11 | 0.58 |
| 97 | 12.15 | O 61% | 1.04 | 0.82 | 0.14 | 0.67 |
| 98 | 12.18 | O 54% | 0.76 | 0.94 | 0.25 | 0.65 |
| 99 | 12.19 | As 52% | 0.93 | 0.78 | 0.13 | 0.61 |
| 100 | 12.31 | O 56% | 0.76 | 0.80 | 0.27 | 0.61 |
| 101 | 12.49 | As 83% | 0.80 | 1.08 | 0.15 | 0.68 |
| 102 | 12.56 | As 64% | 0.91 | 1.00 | 0.18 | 0.70 |
| 103 | 12.64 | As 83% | 1.03 | 0.78 | 0.26 | 0.69 |
| 104 | 12.66 | As 81% | 1.06 | 0.72 | 0.26 | 0.68 |
| 105 | 13.94 | O 85% | 0.86 | 0.87 | 0.09 | 0.60 |
| 106 | 13.96 | O 84% | 0.87 | 0.85 | 0.13 | 0.61 |
| 107 | 15.18 | O 71% | 0.85 | 0.72 | 0.22 | 0.60 |
| 108 | 15.25 | O 66% | 0.78 | 0.78 | 0.24 | 0.60 |
| 109 | 15.35 | O 97% | 1.72 | 1.49 | 0.22 | 1.15 |
| 110 | 15.38 | O 98% | 1.83 | 1.73 | 0.07 | 1.21 |
| 111 | 15.41 | O 99% | 1.75 | 1.81 | 0.09 | 1.22 |
| 112 | 15.89 | O 98% | 1.62 | 1.40 | 0.26 | 1.10 |
| 113 | 16.02 | O 97% | 1.75 | 1.21 | 0.14 | 1.03 |
| 114 | 16.09 | O 97% | 1.75 | 1.14 | 0.16 | 1.02 |
| 115 | 16.29 | O 99% | 1.33 | 1.70 | 0.22 | 1.08 |
| 116 | 16.48 | O 97% | 1.36 | 1.74 | 0.26 | 1.12 |
| 117 | 16.90 | O 85% | 0.92 | 1.64 | 0.38 | 0.98 |
| 118 | 16.91 | O 88% | 1.36 | 1.28 | 0.34 | 0.99 |
| 119 | 16.91 | O 82% | 1.36 | 1.28 | 0.34 | 0.99 |
| 120 | 16.98 | O 82% | 1.42 | 1.11 | 0.31 | 0.95 |
| 121 | 17.25 | O 86% | 1.76 | 1.22 | 0.20 | 1.06 |
| 122 | 17.34 | O 87% | 2.03 | 0.80 | 0.17 | 1.00 |
| 123 | 17.41 | O 88% | 1.14 | 1.82 | 0.15 | 1.04 |
| 124 | 17.62 | O 87% | 1.30 | 1.73 | 0.18 | 1.07 |
| 125 | 17.99 | O 82% | 0.99 | 1.45 | 0.24 | 0.90 |
| 126 | 18.00 | O 90% | 0.99 | 1.45 | 0.24 | 0.90 |
| 127 | 18.02 | O 81% | 0.71 | 1.85 | 0.11 | 0.89 |
| 128 | 18.04 | O 96% | 0.95 | 1.52 | 0.31 | 0.93 |
| 129 | 18.18 | O 82% | 0.92 | 1.18 | 0.14 | 0.75 |
| 130 | 18.23 | O 85% | 0.92 | 1.22 | 0.15 | 0.76 |
| 131 | 18.33 | O 92% | 1.77 | 0.87 | 0.20 | 0.95 |
| 132 | 18.38 | O 94% | 1.78 | 0.96 | 0.13 | 0.96 |
| 133 | 18.50 | O 82% | 1.09 | 1.24 | 0.20 | 0.84 |
| 134 | 18.58 | O 82% | 1.18 | 1.13 | 0.13 | 0.82 |
| 135 | 18.58 | O 82% | 1.54 | 0.87 | 0.20 | 0.87 |
| 136 | 18.69 | O 82% | 1.56 | 0.74 | 0.23 | 0.84 |
| 137 | 18.91 | O 81% | 1.20 | 0.88 | 0.12 | 0.73 |
| 138 | 19.08 | O 86% | 1.16 | 1.17 | 0.16 | 0.83 |
| 139 | 19.44 | O 84% | 1.02 | 1.06 | 0.02 | 0.70 |
| 140 | 19.46 | O 97% | 1.15 | 1.30 | 0.11 | 0.86 |
| 141 | 19.48 | O 83% | 1.32 | 1.00 | 0.03 | 0.79 |
| 142 | 19.50 | O 99% | 1.05 | 1.29 | 0.07 | 0.81 |
| 143 | 19.54 | O 91% | 1.29 | 1.06 | 0.09 | 0.81 |
| 144 | 19.73 | O 97% | 0.90 | 1.32 | 0.09 | 0.77 |
| 145 | 19.75 | O 91% | 1.42 | 0.89 | 0.16 | 0.82 |
| 146 | 19.79 | O 98% | 1.15 | 1.02 | 0.22 | 0.79 |
| 147 | 19.89 | O 92% | 1.19 | 0.94 | 0.18 | 0.77 |
| 148 | 19.96 | O 98% | 0.94 | 1.42 | 0.09 | 0.82 |
| 149 | 20.60 | O 71% | 0.93 | 0.82 | 0.01 | 0.59 |
| 150 | 20.61 | O 95% | 1.37 | 1.28 | 0.12 | 0.92 |
| 151 | 20.76 | O 96% | 1.31 | 1.31 | 0.15 | 0.92 |
| 152 | 21.30 | O 89% | 1.14 | 0.77 | 0.09 | 0.66 |
| 153 | 21.52 | O 88% | 0.85 | 0.76 | 0.11 | 0.57 |
| 154 | 21.61 | O 90% | 1.13 | 1.34 | 0.13 | 0.87 |
| 155 | 21.67 | O 90% | 1.02 | 1.34 | 0.13 | 0.83 |
| 156 | 21.87 | O 91% | 0.96 | 1.25 | 0.00 | 0.74 |
| 157 | 21.90 | O 95% | 0.68 | 0.68 | 0.12 | 0.49 |
| 158 | 21.93 | O 92% | 0.97 | 0.79 | 0.06 | 0.61 |
| 159 | 21.95 | O 90% | 0.89 | 1.21 | −0.08 | 0.67 |
| 160 | 22.21 | O 95% | 0.94 | 1.01 | 0.16 | 0.70 |
| 161 | 22.24 | O 95% | 0.93 | 0.90 | 0.12 | 0.65 |
| 162 | 22.25 | O 91% | 0.93 | 0.90 | 0.12 | 0.65 |
| 163 | 22.25 | O 93% | 0.87 | 0.72 | 0.07 | 0.55 |
| 164 | 22.52 | O 99% | 0.43 | 0.47 | 0.14 | 0.35 |
| 165 | 22.52 | O 99% | 0.43 | 0.47 | 0.14 | 0.35 |
| 166 | 22.64 | O 97% | 0.40 | 0.50 | 0.08 | 0.33 |
| 167 | 22.76 | O 96% | 0.44 | 0.44 | 0.07 | 0.32 |
| 168 | 23.00 | O 98% | 0.52 | 0.54 | 0.19 | 0.42 |
| 169 | 23.01 | O 97% | 0.56 | 0.56 | 0.19 | 0.44 |
| 170 | 23.02 | O 98% | 0.45 | 0.44 | 0.16 | 0.35 |
| 171 | 23.02 | O 98% | 0.45 | 0.44 | 0.16 | 0.35 |
| 172 | 23.31 | O 82% | 0.78 | 0.60 | 0.27 | 0.55 |
| 173 | 23.91 | O 99% | 0.42 | 0.05 | 0.46 | 0.31 |
| 174 | 24.12 | O 98% | 0.40 | 0.09 | 0.48 | 0.32 |
| 175 | 24.17 | O 96% | 0.40 | 0.15 | 0.47 | 0.34 |
| 176 | 24.17 | O 97% | 0.40 | 0.15 | 0.47 | 0.34 |
| 177 | 24.68 | O 99% | 0.16 | 0.37 | 0.56 | 0.36 |
| 178 | 24.81 | O 98% | 0.17 | 0.34 | 0.55 | 0.35 |
| 179 | 24.93 | O 98% | 0.19 | 0.37 | 0.55 | 0.37 |
| 180 | 25.11 | O 91% | 0.43 | 0.46 | 0.45 | 0.45 |

Over the whole mesh, with the branches numbered by frequency at each wave vector:

| Branch | Range (THz) | Mean γ | Its standard deviation | Heat capacity at 300 K (k) | Mostly |
| --- | --- | --- | --- | --- | --- |
| 1 | 0.10i to 1.07 | 0.93 | 1.93 | 0.991 | Tl 47% |
| 2 | 0.21 to 1.18 | 2.32 | 1.57 | 0.998 | Tl 62% |
| 3 | 0.40 to 1.24 | 1.12 | 1.23 | 0.997 | Tl 61% |
| 4 | 0.78 to 1.32 | 0.77 | 1.06 | 0.997 | Tl 58% |
| 5 | 0.90 to 1.36 | 0.78 | 0.87 | 0.996 | Tl 46% |
| 6 | 1.19 to 1.45 | 0.52 | 0.96 | 0.996 | Tl 41% |
| 7 | 1.30 to 1.49 | 0.78 | 0.50 | 0.996 | Tl 52% |
| 8 | 1.37 to 1.55 | 0.96 | 0.57 | 0.995 | Tl 59% |
| 9 | 1.39 to 1.64 | 1.19 | 0.64 | 0.995 | Tl 59% |
| 10 | 1.40 to 1.71 | 1.12 | 0.54 | 0.994 | Tl 46% |
| 11 | 1.46 to 1.73 | 1.09 | 0.40 | 0.994 | Ag 47% |
| 12 | 1.67 to 1.77 | 1.12 | 0.28 | 0.994 | Ag 50% |
| 13 | 1.70 to 1.85 | 1.27 | 0.26 | 0.993 | Tl 42% |
| 14 | 1.76 to 1.89 | 1.11 | 0.26 | 0.993 | Ag 37% |
| 15 | 1.80 to 1.93 | 1.14 | 0.36 | 0.993 | Ag 34% |
| 16 | 1.85 to 1.95 | 1.10 | 0.38 | 0.992 | Au 35% |
| 17 | 1.88 to 2.02 | 1.18 | 0.36 | 0.992 | Au 46% |
| 18 | 1.95 to 2.10 | 1.09 | 0.52 | 0.991 | Au 40% |
| 19 | 2.02 to 2.11 | 1.12 | 0.32 | 0.991 | Ag 33% |
| 20 | 2.07 to 2.16 | 1.11 | 0.36 | 0.991 | Ag 44% |
| 21 | 2.10 to 2.24 | 1.30 | 0.33 | 0.990 | Ag 49% |
| 22 | 2.19 to 2.33 | 1.91 | 0.45 | 0.989 | Ag 51% |
| 23 | 2.27 to 2.47 | 2.06 | 0.34 | 0.988 | Ag 51% |
| 24 | 2.31 to 2.48 | 1.74 | 0.39 | 0.988 | Ag 42% |
| 25 | 2.36 to 2.52 | 1.35 | 0.39 | 0.987 | Au 54% |
| 26 | 2.43 to 2.61 | 1.35 | 0.33 | 0.987 | Au 48% |
| 27 | 2.44 to 2.65 | 1.50 | 0.43 | 0.986 | Au 40% |
| 28 | 2.59 to 2.70 | 1.74 | 0.41 | 0.985 | Au 52% |
| 29 | 2.63 to 2.79 | 1.92 | 0.31 | 0.984 | Au 59% |
| 30 | 2.70 to 2.94 | 1.52 | 0.45 | 0.984 | Au 37% |
| 31 | 2.75 to 2.95 | 1.53 | 0.38 | 0.983 | Au 41% |
| 32 | 2.88 to 3.06 | 1.56 | 0.46 | 0.982 | Au 47% |
| 33 | 2.92 to 3.13 | 1.34 | 0.51 | 0.981 | Au 27% |
| 34 | 2.98 to 3.22 | 1.31 | 0.53 | 0.980 | As 26% |
| 35 | 3.11 to 3.34 | 1.47 | 0.66 | 0.978 | Ag 27% |
| 36 | 3.17 to 3.41 | 1.60 | 0.71 | 0.977 | Ag 31% |
| 37 | 3.28 to 3.46 | 1.77 | 0.73 | 0.976 | Ag 38% |
| 38 | 3.33 to 3.65 | 1.13 | 0.76 | 0.975 | As 32% |
| 39 | 3.39 to 3.80 | 0.83 | 0.50 | 0.973 | As 38% |
| 40 | 3.64 to 3.97 | 0.72 | 0.35 | 0.970 | As 41% |
| 41 | 3.71 to 4.51 | 0.50 | 0.21 | 0.967 | As 51% |
| 42 | 3.80 to 4.63 | 0.43 | 0.19 | 0.965 | As 52% |
| 43 | 3.95 to 4.67 | 0.53 | 0.23 | 0.963 | As 55% |
| 44 | 4.16 to 4.92 | 0.53 | 0.21 | 0.959 | As 58% |
| 45 | 4.31 to 5.04 | 0.51 | 0.24 | 0.954 | As 57% |
| 46 | 4.57 to 5.09 | 0.60 | 0.17 | 0.952 | As 49% |
| 47 | 4.70 to 5.19 | 0.48 | 0.17 | 0.949 | As 57% |
| 48 | 4.92 to 5.42 | 0.57 | 0.12 | 0.946 | As 55% |
| 49 | 5.11 to 5.79 | 0.59 | 0.11 | 0.942 | As 53% |
| 50 | 5.49 to 5.88 | 0.45 | 0.13 | 0.936 | As 56% |
| 51 | 5.57 to 5.91 | 0.45 | 0.09 | 0.932 | As 60% |
| 52 | 5.66 to 6.26 | 0.45 | 0.11 | 0.927 | As 65% |
| 53 | 5.74 to 6.42 | 0.50 | 0.13 | 0.921 | As 70% |
| 54 | 5.92 to 6.60 | 0.50 | 0.16 | 0.919 | As 72% |
| 55 | 6.32 to 6.72 | 0.46 | 0.11 | 0.915 | As 63% |
| 56 | 6.37 to 6.86 | 0.48 | 0.12 | 0.911 | As 59% |
| 57 | 6.41 to 7.23 | 0.52 | 0.16 | 0.907 | As 58% |
| 58 | 6.60 to 7.42 | 0.57 | 0.10 | 0.901 | As 52% |
| 59 | 6.67 to 7.89 | 0.63 | 0.08 | 0.892 | As 61% |
| 60 | 7.09 to 7.92 | 0.62 | 0.07 | 0.889 | As 57% |
| 61 | 7.54 to 8.02 | 0.75 | 0.06 | 0.878 | O 79% |
| 62 | 7.81 to 8.11 | 0.77 | 0.06 | 0.876 | O 82% |
| 63 | 7.87 to 8.26 | 0.76 | 0.02 | 0.870 | O 85% |
| 64 | 7.92 to 8.28 | 0.77 | 0.03 | 0.869 | O 84% |
| 65 | 7.94 to 8.51 | 0.72 | 0.02 | 0.863 | O 84% |
| 66 | 8.01 to 8.60 | 0.71 | 0.03 | 0.860 | O 82% |
| 67 | 8.26 to 8.71 | 0.74 | 0.04 | 0.857 | O 81% |
| 68 | 8.27 to 8.81 | 0.74 | 0.04 | 0.854 | O 78% |
| 69 | 8.43 to 8.93 | 0.72 | 0.04 | 0.850 | O 80% |
| 70 | 8.67 to 9.01 | 0.72 | 0.05 | 0.848 | O 79% |
| 71 | 8.74 to 9.08 | 0.69 | 0.03 | 0.846 | O 81% |
| 72 | 8.81 to 9.16 | 0.68 | 0.04 | 0.844 | O 80% |
| 73 | 9.07 to 9.38 | 0.74 | 0.05 | 0.836 | O 77% |
| 74 | 9.13 to 9.45 | 0.73 | 0.05 | 0.834 | O 76% |
| 75 | 9.23 to 9.59 | 0.69 | 0.07 | 0.831 | O 80% |
| 76 | 9.31 to 9.63 | 0.67 | 0.06 | 0.829 | O 75% |
| 77 | 9.45 to 9.69 | 0.64 | 0.05 | 0.826 | O 80% |
| 78 | 9.52 to 9.73 | 0.63 | 0.05 | 0.824 | O 82% |
| 79 | 9.60 to 10.00 | 0.66 | 0.06 | 0.821 | O 77% |
| 80 | 9.69 to 10.08 | 0.63 | 0.06 | 0.820 | O 77% |
| 81 | 9.76 to 10.17 | 0.69 | 0.05 | 0.815 | O 70% |
| 82 | 9.77 to 10.23 | 0.68 | 0.06 | 0.814 | O 69% |
| 83 | 10.16 to 10.63 | 0.84 | 0.05 | 0.800 | O 74% |
| 84 | 10.27 to 10.66 | 0.82 | 0.06 | 0.799 | O 72% |
| 85 | 10.31 to 10.97 | 0.77 | 0.05 | 0.793 | O 75% |
| 86 | 10.33 to 11.05 | 0.77 | 0.04 | 0.790 | O 76% |
| 87 | 10.52 to 11.21 | 0.73 | 0.07 | 0.786 | O 75% |
| 88 | 10.58 to 11.28 | 0.73 | 0.07 | 0.783 | O 74% |
| 89 | 10.64 to 11.48 | 0.77 | 0.06 | 0.779 | O 71% |
| 90 | 10.67 to 11.52 | 0.76 | 0.07 | 0.777 | O 72% |
| 91 | 10.78 to 11.58 | 0.72 | 0.07 | 0.774 | O 63% |
| 92 | 10.86 to 11.62 | 0.70 | 0.09 | 0.772 | O 62% |
| 93 | 11.03 to 11.75 | 0.70 | 0.04 | 0.759 | O 53% |
| 94 | 11.04 to 11.86 | 0.67 | 0.03 | 0.757 | O 52% |
| 95 | 11.18 to 12.17 | 0.66 | 0.05 | 0.749 | As 56% |
| 96 | 11.21 to 12.28 | 0.65 | 0.05 | 0.746 | As 61% |
| 97 | 12.04 to 12.83 | 0.59 | 0.02 | 0.728 | As 52% |
| 98 | 12.10 to 12.85 | 0.58 | 0.03 | 0.726 | As 56% |
| 99 | 12.28 to 13.02 | 0.61 | 0.02 | 0.715 | O 55% |
| 100 | 12.29 to 13.08 | 0.60 | 0.02 | 0.712 | O 55% |
| 101 | 12.53 to 13.37 | 0.60 | 0.03 | 0.705 | As 50% |
| 102 | 12.67 to 13.40 | 0.59 | 0.02 | 0.702 | As 50% |
| 103 | 12.68 to 13.81 | 0.59 | 0.03 | 0.690 | O 63% |
| 104 | 12.69 to 13.85 | 0.59 | 0.03 | 0.685 | O 70% |
| 105 | 13.82 to 14.28 | 0.61 | 0.02 | 0.670 | O 72% |
| 106 | 13.91 to 14.33 | 0.60 | 0.03 | 0.666 | O 70% |
| 107 | 14.49 to 15.21 | 0.62 | 0.01 | 0.638 | O 70% |
| 108 | 14.61 to 15.27 | 0.62 | 0.01 | 0.635 | O 70% |
| 109 | 15.35 to 15.71 | 1.16 | 0.01 | 0.611 | O 97% |
| 110 | 15.39 to 16.04 | 1.16 | 0.04 | 0.604 | O 97% |
| 111 | 15.43 to 16.16 | 1.16 | 0.03 | 0.602 | O 96% |
| 112 | 15.90 to 16.24 | 1.11 | 0.04 | 0.594 | O 97% |
| 113 | 15.99 to 16.34 | 1.08 | 0.03 | 0.589 | O 97% |
| 114 | 16.10 to 16.42 | 1.07 | 0.04 | 0.585 | O 97% |
| 115 | 16.27 to 16.68 | 1.10 | 0.04 | 0.577 | O 94% |
| 116 | 16.45 to 16.77 | 1.09 | 0.04 | 0.572 | O 93% |
| 117 | 16.75 to 16.96 | 1.06 | 0.04 | 0.564 | O 89% |
| 118 | 16.79 to 17.07 | 1.07 | 0.05 | 0.561 | O 88% |
| 119 | 16.94 to 17.20 | 1.04 | 0.03 | 0.555 | O 87% |
| 120 | 17.05 to 17.36 | 1.01 | 0.03 | 0.550 | O 89% |
| 121 | 17.24 to 17.52 | 1.01 | 0.04 | 0.545 | O 88% |
| 122 | 17.32 to 17.64 | 0.99 | 0.04 | 0.542 | O 89% |
| 123 | 17.41 to 17.91 | 0.92 | 0.06 | 0.533 | O 87% |
| 124 | 17.60 to 17.98 | 0.94 | 0.06 | 0.529 | O 88% |
| 125 | 17.88 to 18.01 | 0.84 | 0.05 | 0.524 | O 89% |
| 126 | 17.95 to 18.05 | 0.85 | 0.05 | 0.522 | O 88% |
| 127 | 18.01 to 18.14 | 0.84 | 0.07 | 0.521 | O 88% |
| 128 | 18.05 to 18.21 | 0.82 | 0.06 | 0.519 | O 87% |
| 129 | 18.11 to 18.22 | 0.81 | 0.06 | 0.517 | O 87% |
| 130 | 18.16 to 18.27 | 0.83 | 0.06 | 0.515 | O 87% |
| 131 | 18.20 to 18.45 | 0.85 | 0.05 | 0.512 | O 88% |
| 132 | 18.27 to 18.51 | 0.86 | 0.04 | 0.510 | O 88% |
| 133 | 18.36 to 18.61 | 0.85 | 0.04 | 0.505 | O 85% |
| 134 | 18.39 to 18.69 | 0.84 | 0.04 | 0.503 | O 85% |
| 135 | 18.46 to 18.79 | 0.84 | 0.04 | 0.499 | O 86% |
| 136 | 18.60 to 18.87 | 0.82 | 0.04 | 0.496 | O 86% |
| 137 | 18.87 to 19.08 | 0.77 | 0.03 | 0.489 | O 84% |
| 138 | 18.92 to 19.34 | 0.77 | 0.03 | 0.484 | O 85% |
| 139 | 19.25 to 19.71 | 0.74 | 0.03 | 0.472 | O 86% |
| 140 | 19.35 to 19.79 | 0.75 | 0.04 | 0.468 | O 86% |
| 141 | 19.45 to 19.87 | 0.74 | 0.04 | 0.466 | O 87% |
| 142 | 19.53 to 19.94 | 0.75 | 0.05 | 0.462 | O 87% |
| 143 | 19.56 to 20.00 | 0.78 | 0.06 | 0.460 | O 90% |
| 144 | 19.69 to 20.08 | 0.79 | 0.07 | 0.456 | O 91% |
| 145 | 19.74 to 20.18 | 0.80 | 0.06 | 0.453 | O 91% |
| 146 | 19.80 to 20.31 | 0.82 | 0.06 | 0.450 | O 92% |
| 147 | 19.88 to 20.46 | 0.81 | 0.06 | 0.447 | O 91% |
| 148 | 19.97 to 20.59 | 0.85 | 0.06 | 0.442 | O 92% |
| 149 | 20.45 to 20.63 | 0.86 | 0.06 | 0.435 | O 92% |
| 150 | 20.65 to 20.82 | 0.87 | 0.07 | 0.429 | O 92% |
| 151 | 20.71 to 21.34 | 0.76 | 0.06 | 0.421 | O 88% |
| 152 | 20.84 to 21.44 | 0.71 | 0.06 | 0.417 | O 87% |
| 153 | 21.03 to 21.59 | 0.74 | 0.07 | 0.411 | O 87% |
| 154 | 21.31 to 21.74 | 0.69 | 0.06 | 0.405 | O 86% |
| 155 | 21.43 to 21.88 | 0.69 | 0.07 | 0.401 | O 86% |
| 156 | 21.53 to 21.94 | 0.65 | 0.08 | 0.395 | O 88% |
| 157 | 21.88 to 22.02 | 0.65 | 0.09 | 0.391 | O 92% |
| 158 | 21.94 to 22.08 | 0.63 | 0.08 | 0.389 | O 94% |
| 159 | 21.96 to 22.26 | 0.61 | 0.07 | 0.387 | O 93% |
| 160 | 22.00 to 22.28 | 0.63 | 0.05 | 0.385 | O 93% |
| 161 | 22.12 to 22.33 | 0.64 | 0.04 | 0.383 | O 93% |
| 162 | 22.15 to 22.40 | 0.66 | 0.04 | 0.381 | O 91% |
| 163 | 22.27 to 22.52 | 0.65 | 0.10 | 0.377 | O 91% |
| 164 | 22.39 to 22.55 | 0.56 | 0.17 | 0.375 | O 93% |
| 165 | 22.51 to 22.62 | 0.32 | 0.03 | 0.373 | O 98% |
| 166 | 22.52 to 22.74 | 0.33 | 0.06 | 0.371 | O 96% |
| 167 | 22.59 to 23.00 | 0.34 | 0.05 | 0.369 | O 96% |
| 168 | 22.67 to 23.01 | 0.35 | 0.05 | 0.365 | O 95% |
| 169 | 22.93 to 23.01 | 0.38 | 0.02 | 0.361 | O 98% |
| 170 | 22.94 to 23.06 | 0.38 | 0.02 | 0.360 | O 98% |
| 171 | 23.02 to 23.46 | 0.40 | 0.03 | 0.357 | O 96% |
| 172 | 23.08 to 23.66 | 0.42 | 0.05 | 0.354 | O 94% |
| 173 | 23.89 to 23.94 | 0.31 | 0.00 | 0.333 | O 99% |
| 174 | 23.95 to 24.13 | 0.31 | 0.01 | 0.331 | O 98% |
| 175 | 24.11 to 24.18 | 0.32 | 0.01 | 0.327 | O 98% |
| 176 | 24.17 to 24.48 | 0.32 | 0.02 | 0.325 | O 97% |
| 177 | 24.67 to 24.74 | 0.36 | 0.00 | 0.312 | O 99% |
| 178 | 24.73 to 24.83 | 0.36 | 0.01 | 0.310 | O 98% |
| 179 | 24.83 to 25.11 | 0.37 | 0.01 | 0.308 | O 97% |
| 180 | 24.87 to 26.08 | 0.38 | 0.04 | 0.304 | O 96% |

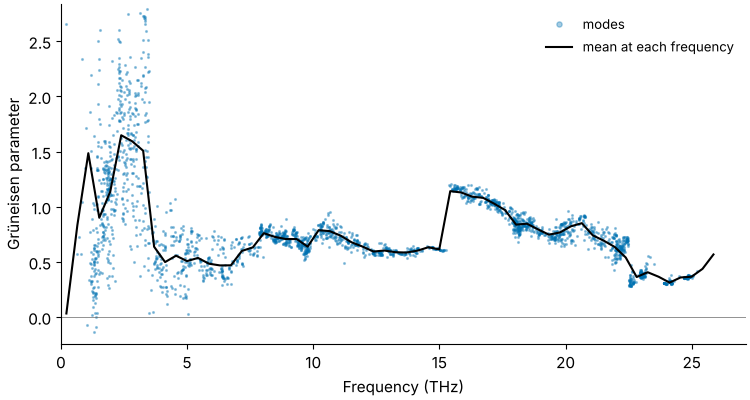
The volume Grüneisen parameters of 2,500 modes of S49 picked at random from the mesh, of which 14 lie outside the plot. A positive one softens as the crystal swells. Modes with a negative one hold 0.6% of the heat capacity at 300 K.

#### Expansion to first order

Warming at a fixed cell builds up a thermal pressure, positive in compression, whose slope with temperature is Σ c·γᵢ/V over the modes, where c is a mode's heat capacity. Letting the cell yield turns that into α = S·Σ c·γ/V. At 300 K, Cv = 2.1420 k per atom and V = 13.181 Å³ per atom, so Cv/V = 2.2436 MPa/K.

| Direction | γ, weighted by heat capacity | Thermal pressure's slope (MPa/K) | α (10⁻⁶/K) |
| --- | --- | --- | --- |
| xx | 1.102 | 2.472 | 7.34 |
| yy | 0.872 | 1.956 | 4.60 |
| zz | 0.643 | 1.443 | 11.38 |
| yz | 0.000 | 0.000 | 0.00 |
| xz | 0.097 | 0.218 | 12.90 |
| xy | 0.000 | 0.000 | 0.00 |

The first three add up to a volume coefficient of 23.3×10⁻⁶/K, and the shears are engineering strains. The tensor's principal values are 2.6, 4.6, 16.1×10⁻⁶/K. Zero-point motion alone swells the static cell by 0.62% in volume. The heat capacity at constant pressure adds T·V·α·C·α, which is 0.0133 k per atom at 300 K.

| T (K) | γ = αBV/Cv | α along a (10⁻⁶/K) | along b | along c | α volume | Volume over the static one (%) | Cp (J/(K mol of atoms)) |
| --- | --- | --- | --- | --- | --- | --- | --- |
| 30 | 1.325 | 1.30 | −0.22 | 3.78 | 5.73 | 0.623 | 2.359 |
| 40 | 1.283 | 1.77 | −0.12 | 4.47 | 8.01 | 0.630 | 3.405 |
| 50 | 1.237 | 2.12 | 0.00 | 4.92 | 9.73 | 0.639 | 4.291 |
| 75 | 1.114 | 2.77 | 0.39 | 5.57 | 12.56 | 0.667 | 6.159 |
| 100 | 1.009 | 3.37 | 0.88 | 5.96 | 14.49 | 0.701 | 7.844 |
| 125 | 0.929 | 3.97 | 1.42 | 6.25 | 16.07 | 0.739 | 9.447 |
| 150 | 0.870 | 4.58 | 1.97 | 6.46 | 17.47 | 0.781 | 10.983 |
| 200 | 0.791 | 5.70 | 3.03 | 6.74 | 19.90 | 0.875 | 13.779 |
| 250 | 0.743 | 6.62 | 3.92 | 6.93 | 21.83 | 0.979 | 16.096 |
| 300 | 0.714 | 7.33 | 4.60 | 7.07 | 23.32 | 1.092 | 17.920 |
| 350 | 0.695 | 7.86 | 5.12 | 7.18 | 24.44 | 1.212 | 19.326 |
| 400 | 0.682 | 8.27 | 5.52 | 7.26 | 25.29 | 1.336 | 20.409 |
| 450 | 0.672 | 8.58 | 5.82 | 7.32 | 25.94 | 1.464 | 21.250 |
| 500 | 0.665 | 8.82 | 6.05 | 7.37 | 26.44 | 1.595 | 21.912 |
| 600 | 0.656 | 9.15 | 6.38 | 7.44 | 27.15 | 1.864 | 22.868 |
| 700 | 0.651 | 9.37 | 6.59 | 7.49 | 27.61 | 2.138 | 23.514 |
| 800 | 0.647 | 9.51 | 6.73 | 7.53 | 27.92 | 2.415 | 23.974 |
| 900 | 0.644 | 9.62 | 6.83 | 7.55 | 28.14 | 2.696 | 24.318 |
| 1000 | 0.643 | 9.69 | 6.91 | 7.57 | 28.31 | 2.978 | 24.587 |

Under 30 K the mesh is too coarse for the few modes that count.

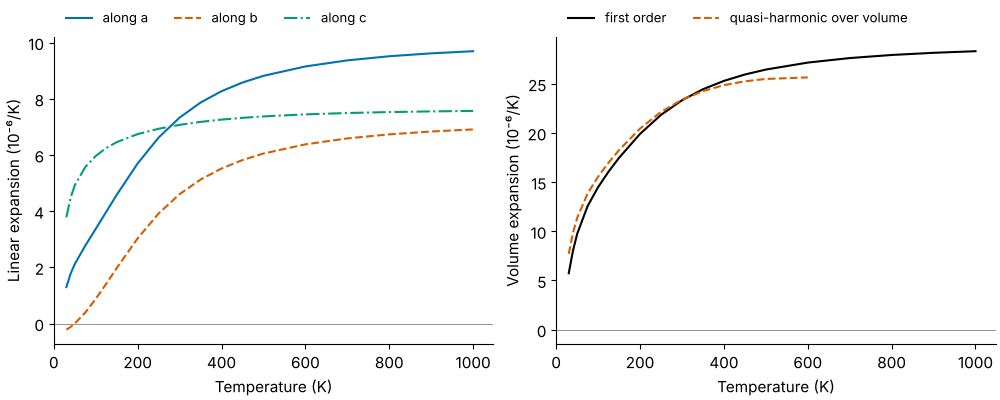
The coefficients of thermal expansion of S49, along the conventional cell's axes to first order (left) and of its volume (right). The quasi-harmonic curve ends where its least free energy leaves the volumes in the fit, or at 1,000 K.

#### The quasi-harmonic approximation over volume

At each of these volumes the cell's shape and the atoms were relaxed in the static potential, and the phonons were calculated again. Energies are in meV per atom, the static one being measured from the static minimum.

| Change (%) | Volume (Å³/atom) | Static energy | Static pressure (GPa) | Lowest mode (THz) | Mean (THz) | Phonons' free energy at 0 K | 300 K | 600 K | 900 K | In the fit |
| --- | --- | --- | --- | --- | --- | --- | --- | --- | --- | --- |
| −3.5 | 12.720 | 4.01 | 2.965 | 0.11i | 12.265 | 76.09 | 44.91 | −41.26 | −163.20 | yes |
| −2.0 | 12.917 | 1.24 | 1.563 | 0.06 | 12.157 | 75.41 | 43.76 | −43.22 | −166.03 | yes |
| −1.0 | 13.049 | 0.30 | 0.736 | 0.05i | 12.091 | 75.01 | 43.07 | −44.39 | −167.72 | yes |
| 0.0 | 13.181 | 0.00 | 0.000 | 0.10i | 12.032 | 74.64 | 42.41 | −45.53 | −169.37 | yes |
| 1.0 | 13.313 | 0.27 | −0.624 | 0.15i | 11.980 | 74.32 | 41.83 | −46.51 | −170.79 | yes |
| 2.0 | 13.445 | 0.97 | −1.047 | 0.20i | 11.944 | 74.09 | 41.33 | −47.41 | −172.10 | yes |
| 3.5 | 13.642 | 2.41 | −0.933 | 0.41i | 11.943 | 74.10 | 42.29 | −44.88 | −167.78 | no |
| 5.0 | 13.840 | 3.65 | −1.220 | 0.26i | 11.926 | 73.99 | 41.11 | −47.77 | −172.62 | no |
| 7.0 | 14.104 | 6.30 | −1.960 | 0.30i | 11.848 | 73.50 | 39.92 | −49.89 | −175.72 | no |
| 9.5 | 14.433 | 10.87 | −2.248 | 0.41i | 11.810 | 73.26 | 39.86 | −49.87 | −175.62 | no |

Modes that are imaginary or under 0.1 THz are left out of the sums, and take their entropy with them. So the fit uses the longest run of volumes round the static one in which a real lowest mode keeps a third of its frequency, the share that is left out changes by under 0.05%, the cell relaxed, and the results lie on smooth curves.

The static energy is fitted by a third-order Birch–Murnaghan curve, which gives the calculated pressures within 0.08 GPa, and the phonons' free energy by a parabola, which misses it at 300 K by at most 0.012 meV per atom. Their sum F is least at the equilibrium volume. There B = V·∂²F/∂V², α = (∂s/∂V)/B with s the entropy, and Cp = Cv + T·V·B·α².

| T (K) | Volume (Å³/atom) | B (GPa) | α volume (10⁻⁶/K) | The same to first order | Cp (J/(K mol of atoms)) |
| --- | --- | --- | --- | --- | --- |
| 0 | 13.2597 | 66.6 | 0.0 | 0.0 | 0.000 |
| 50 | 13.2635 | 66.2 | 11.3 | 9.7 | 4.312 |
| 75 | 13.2677 | 65.9 | 13.8 | 12.6 | 6.178 |
| 100 | 13.2726 | 65.6 | 15.6 | 14.5 | 7.863 |
| 125 | 13.2780 | 65.4 | 17.0 | 16.1 | 9.469 |
| 150 | 13.2838 | 65.1 | 18.3 | 17.5 | 11.007 |
| 200 | 13.2969 | 64.6 | 20.4 | 19.9 | 13.805 |
| 250 | 13.3110 | 64.2 | 22.1 | 21.8 | 16.118 |
| 300 | 13.3263 | 63.8 | 23.4 | 23.3 | 17.933 |
| 350 | 13.3420 | 63.4 | 24.3 | 24.4 | 19.326 |
| 400 | 13.3585 | 63.0 | 24.9 | 25.3 | 20.395 |
| 450 | 13.3752 | 62.6 | 25.2 | 25.9 | 21.219 |
| 500 | 13.3922 | 62.3 | 25.5 | 26.4 | 21.863 |
| 600 | 13.4265 | 61.7 | 25.6 | 27.1 | 22.782 |

By 700 K the least free energy has left the volumes in the fit, and no value is given.

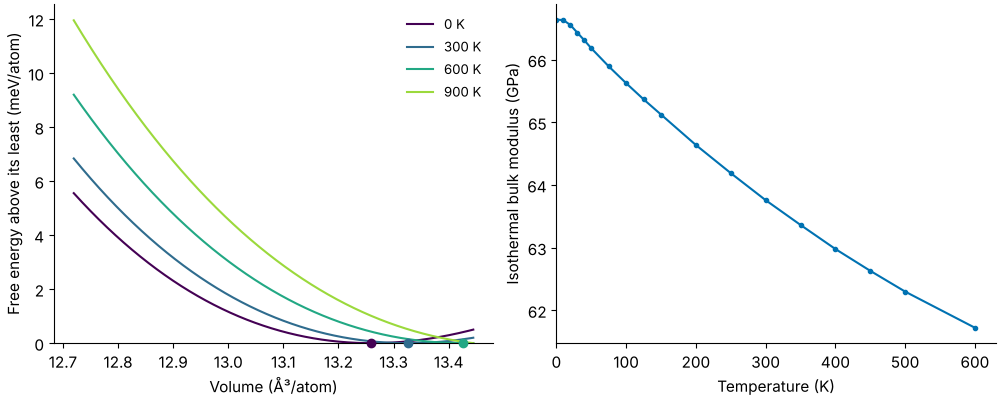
The fitted quasi-harmonic free energy of S49 against volume, each curve measured from its own lowest value, with a dot on each minimum that lies inside the range (left). The bulk modulus is the curvature at the minimum (right).

#### Error bars

The first-order calculation was repeated with a supercell of 1320 atoms, a mesh of 6×6×4 and strains of ±1.0%. Its lowest mode is 0.08i THz. At 300 K the two runs give the following.

| Run | α along a (10⁻⁶/K) | along b | along c | α volume | γ = αBV/Cv | Static B (GPa) | Cp (J/(K mol of atoms)) | Entropy (J/(K mol of atoms)) |
| --- | --- | --- | --- | --- | --- | --- | --- | --- |
| Main | 7.33 | 4.60 | 7.07 | 23.32 | 0.71 | 68.70 | 17.92 | 20.63 |
| Repeated | 7.39 | 4.78 | 7.45 | 23.77 | 0.73 | 68.68 | 17.92 | 20.64 |

The fit over volume was repeated without an outer volume.

| Fit | B (GPa) | α volume (10⁻⁶/K) |
| --- | --- | --- |
| All volumes | 63.76 | 23.38 |
| Without the smallest | 62.27 | 24.01 |

| Value | Source | Arithmetic | Change |
| --- | --- | --- | --- |
| Volume expansion, first order (10⁻⁶/K) | supercell, mesh and strain | 23.77 − 23.32 | 0.45 |
| Volume expansion, first order (10⁻⁶/K) | the two theories | 23.38 − 23.32 | 0.06 |
| Volume expansion, quasi-harmonic over volume (10⁻⁶/K) | the two theories | 23.32 − 23.38 | −0.06 |
| Volume expansion, quasi-harmonic over volume (10⁻⁶/K) | the fit's range | 24.01 − 23.38 | 0.63 |
| Grüneisen parameter, αBV/Cv | supercell, mesh and strain | 0.73 − 0.71 | 0.02 |
| Grüneisen parameter, αBV/Cv | the two theories | 0.06 × 0.0306, which is BV/Cv in 10⁶ K | 0.00 |
| Cp (J/(K mol of atoms)) | supercell, mesh and strain | 17.92 − 17.92 | 0.00 |
| Cp (J/(K mol of atoms)) | the expansion's bar | 2 × 0.45/23.32 × 0.11, which is Cp − Cv | 0.00 |
| Vibrational entropy (J/(K mol of atoms)) | supercell, mesh and strain | 20.64 − 20.63 | 0.01 |
| Static bulk modulus (GPa) | supercell, mesh and strain | 68.68 − 68.70 | −0.02 |
| Bulk modulus, quasi-harmonic over volume (GPa) | the fit's range | 62.27 − 63.76 | −1.49 |

A value's bar is the root of the sum of the squares of its changes, and at least one in the last place that is printed.

### The polymorph's values

| At 300 K | Value | Error bar | The bar covers |
| --- | --- | --- | --- |
| Volume expansion, first order (10⁻⁶/K) | 23.3 | ±0.5 | supercell, mesh and strain; the two theories |
| Volume expansion, quasi-harmonic over volume (10⁻⁶/K) | 23.4 | ±0.6 | the two theories; the fit's range |
| Grüneisen parameter, αBV/Cv | 0.71 | ±0.02 | supercell, mesh and strain; the two theories |
| Cp (J/(K mol of atoms)) | 17.92 | ±0.01 | supercell, mesh and strain; the expansion's bar |
| Vibrational entropy (J/(K mol of atoms)) | 20.63 | ±0.01 | supercell, mesh and strain |
| Static bulk modulus (GPa) | 68.7 | ±0.1 | supercell, mesh and strain |
| Bulk modulus, quasi-harmonic over volume (GPa) | 63.8 | ±1.5 | the fit's range |
| Cp (J/(g K)) | 0.306 | ±0.001 | supercell, mesh and strain; the expansion's bar |
| Debye temperature of the hot limit, from the mean square frequency (K) | 879 | not calculated | nothing |

The linear expansion of S49 at 300 K, to first order and in 10⁻⁶/K, is:

| Run | Along a | Along b | Along c | Least principal value | Middle | Greatest |
| --- | --- | --- | --- | --- | --- | --- |
| Main | 7.3 | 4.6 | 7.1 | 2.6 | 4.6 | 16.1 |
| Repeated with other settings | 7.4 | 4.8 | 7.4 | 3.0 | 4.8 | 16.0 |

As a test, six supercells were drawn from the harmonic phonons' own distribution of displacements, with zero-point motion. This is the rms force that the harmonic constants miss in them, as a share of the whole, at the first of 100, 300 and 600 K where it passes 40%. The test's supercell is smaller than the phonons', and has harmonic constants of its own. A large share need not shift an element's mean frequency much.

| T (K) | All atoms of S49 | O | As | Ag | Au | Tl |
| --- | --- | --- | --- | --- | --- | --- |
| 300 | 19% | 18% | 19% | 43% | 23% | 33% |

No bar covers anharmonicity beyond the quasi-harmonic level or the functional's error. With the force constants interpolated between the supercell's own wave vectors, S49 has imaginary modes down to 0.33i THz, which are left out of any sum that meets them. At q = (0, 0, 1/5) in the conventional cell's reciprocal axes, interpolation gives 0.33i THz, and a supercell that holds that wave vector gives 0.14 THz. So that mode is an artefact of the interpolation. False softness tends to overstate the atoms' thermal motion, and makes other values that hang on the lowest modes less sure. For Ag in S49 43% of the rms force isn't harmonic at 300 K, so that element's motion is rough from there. No separate long-range electric term is added to the phonons, so the splitting of longitudinal from transverse optical modes is missing at Γ and rough near it. Values above room temperature assume that the phase survives.

## Thermal conductivity of the lattice of polymorph S49

The phonons here are calculated in the learned interatomic potential that was used for the structure search.

Phonons carry heat in two ways. Each mode travels as a particle until it is scattered, which gives κ = Σ c·v·v·τ/V from its heat capacity c, group velocity v and lifetime τ. Where branches lie closer together than their widths, heat also passes between them like a wave. That second part, the coherence, comes from the terms of the Green–Kubo formula that join two different branches at one wave vector, each weighted by a Lorentzian of their difference in frequency with the sum of their widths. It is negligible in simple crystals, but its share grows with temperature, and it can dominate in large or soft cells. Both need the modes' widths, and so the cubic part of the energy.

### Polymorph S49

The structure (60 atoms in the primitive cell) is at rest in the potential, and its harmonic constants come from a supercell of 3000 atoms.

#### How anharmonic it is

Six supercells were drawn at each temperature from the harmonic phonons' own distribution of displacements, with zero-point motion and without modes under 0.3 THz. The measure is the rms of the force that the harmonic constants miss, over the rms of the whole force. The test's supercell is smaller than the phonons', and has harmonic constants of its own. Perturbation theory is taken here to be rough where that passes 0.4.

| T (K) | All atoms | O | As | Ag | Au | Tl |
| --- | --- | --- | --- | --- | --- | --- |
| 100 | 0.163 | 0.158 | 0.168 | 0.300 | 0.159 | 0.236 |
| 300 | 0.192 | 0.180 | 0.192 | 0.430 | 0.227 | 0.330 |
| 600 | 0.260 | 0.239 | 0.254 | 0.566 | 0.285 | 0.437 |

#### Third-order force constants

Each atom of the primitive cell was moved by ±0.03 Å along each axis, together with each atom within 5.36 Å of it, in a supercell of 180 atoms. That took 108,144 supercells. From the force F on a third atom, Φ = −[F(+,+) − F(+,−) − F(−,+) + F(−,−)]/(4h²), where h is the step. The constants were kept for the 74,736 ordered sets of three atoms, the first in the primitive cell, that all lie within that range of one another. They should not depend on the order of the three, and averaging over the orders changed them by 0.62%. They should also sum to zero over any one atom, since moving the whole crystal costs nothing. The cut-off breaks that rule slightly, and restoring it changed them by 0.86%.

#### Widths

A mode decays into two others, or merges with one, at a rate given by the golden rule, and its width is that rate over 2π. The sum runs over a mesh of 72 wave vectors, of which 25 are distinct, with tetrahedra for the conservation of energy. Natural isotopes add a width that doesn't depend on temperature. Widths here are full widths in THz, and a lifetime is τ = 1/(2π × width). These are the optical modes at Γ. The rule fails for a mode that is wider than its frequency, and overstates the isotopes' width in a flat branch. No separate long-range electric term is added to the phonons, so the splitting of longitudinal from transverse optical modes is missing at Γ and rough near it.

| Mode | THz | Width at 100 K | 300 K | 600 K | From isotopes | Lifetime at 300 K (ps) |
| --- | --- | --- | --- | --- | --- | --- |
| 4 | 0.73 | 0.0049 | 0.0158 | 0.0319 | 0.0000 | 10.1 |
| 5 | 0.90 | 0.0173 | 0.0563 | 0.1136 | 0.0000 | 2.83 |
| 6 | 1.15 | 0.0137 | 0.0440 | 0.0887 | 0.0001 | 3.62 |
| 7 | 1.33 | 0.0087 | 0.0290 | 0.0589 | 0.0001 | 5.47 |
| 8 | 1.37 | 0.0284 | 0.0910 | 0.1835 | 0.0008 | 1.73 |
| 9 | 1.37 | 0.0208 | 0.0667 | 0.1344 | 0.0008 | 2.36 |
| 10 | 1.38 | 0.0085 | 0.0287 | 0.0585 | 0.0001 | 5.52 |
| 11 | 1.46 | 0.0133 | 0.0433 | 0.0876 | 0.0001 | 3.66 |
| 12 | 1.70 | 0.0094 | 0.0308 | 0.0622 | 0.0024 | 4.79 |
| 13 | 1.70 | 0.0086 | 0.0290 | 0.0590 | 0.0016 | 5.21 |
| 14 | 1.79 | 0.0067 | 0.0236 | 0.0487 | 0.0001 | 6.72 |
| 15 | 1.84 | 0.0114 | 0.0379 | 0.0771 | 0.0002 | 4.18 |
| 16 | 1.86 | 0.0090 | 0.0305 | 0.0623 | 0.0003 | 5.16 |
| 17 | 1.88 | 0.0100 | 0.0329 | 0.0669 | 0.0002 | 4.82 |
| 18 | 2.00 | 0.0086 | 0.0284 | 0.0580 | 0.0000 | 5.59 |
| 19 | 2.01 | 0.0129 | 0.0434 | 0.0887 | 0.0001 | 3.65 |
| 20 | 2.13 | 0.0022 | 0.0083 | 0.0178 | 0.0002 | 18.6 |
| 21 | 2.15 | 0.0082 | 0.0285 | 0.0586 | 0.0010 | 5.39 |
| 22 | 2.29 | 0.0177 | 0.0580 | 0.1178 | 0.0011 | 2.69 |
| 23 | 2.43 | 0.0137 | 0.0461 | 0.0940 | 0.0001 | 3.45 |
| 24 | 2.43 | 0.0236 | 0.0731 | 0.1474 | 0.0003 | 2.17 |
| 25 | 2.49 | 0.0045 | 0.0146 | 0.0299 | 0.0000 | 10.9 |
| 26 | 2.54 | 0.0093 | 0.0310 | 0.0633 | 0.0001 | 5.11 |
| 27 | 2.57 | 0.0599 | 0.1837 | 0.3690 | 0.0004 | 0.864 |
| 28 | 2.66 | 0.0025 | 0.0088 | 0.0185 | 0.0000 | 18.1 |
| 29 | 2.67 | 0.0408 | 0.1202 | 0.2403 | 0.0000 | 1.32 |
| 30 | 2.75 | 0.0206 | 0.0637 | 0.1286 | 0.0001 | 2.49 |
| 31 | 2.79 | 0.0375 | 0.1155 | 0.2329 | 0.0006 | 1.37 |
| 32 | 2.91 | 0.0198 | 0.0593 | 0.1192 | 0.0000 | 2.68 |
| 33 | 2.93 | 0.0206 | 0.0647 | 0.1311 | 0.0000 | 2.46 |
| 34 | 3.08 | 0.0364 | 0.1112 | 0.2237 | 0.0002 | 1.43 |
| 35 | 3.18 | 0.0170 | 0.0547 | 0.1127 | 0.0000 | 2.91 |
| 36 | 3.19 | 0.0386 | 0.1187 | 0.2391 | 0.0005 | 1.33 |
| 37 | 3.20 | 0.0304 | 0.0925 | 0.1864 | 0.0001 | 1.72 |
| 38 | 3.34 | 0.0425 | 0.1283 | 0.2576 | 0.0017 | 1.22 |
| 39 | 3.46 | 0.0396 | 0.1200 | 0.2424 | 0.0001 | 1.33 |
| 40 | 3.62 | 0.0196 | 0.0616 | 0.1263 | 0.0000 | 2.58 |
| 41 | 4.51 | 0.0357 | 0.1129 | 0.2336 | 0.0000 | 1.41 |
| 42 | 4.60 | 0.0514 | 0.1551 | 0.3162 | 0.0000 | 1.03 |
| 43 | 4.68 | 0.0426 | 0.1318 | 0.2709 | 0.0000 | 1.21 |
| 44 | 4.77 | 0.0411 | 0.1265 | 0.2602 | 0.0000 | 1.26 |
| 45 | 4.97 | 0.0035 | 0.0250 | 0.0621 | 0.0000 | 6.37 |
| 46 | 4.99 | 0.0035 | 0.0271 | 0.0692 | 0.0000 | 5.87 |
| 47 | 5.06 | 0.0033 | 0.0230 | 0.0579 | 0.0000 | 6.93 |
| 48 | 5.09 | 0.0033 | 0.0230 | 0.0574 | 0.0000 | 6.91 |
| 49 | 5.22 | 0.0168 | 0.0614 | 0.1328 | 0.0000 | 2.59 |
| 50 | 5.56 | 0.0149 | 0.0603 | 0.1358 | 0.0000 | 2.64 |
| 51 | 5.81 | 0.0160 | 0.0589 | 0.1283 | 0.0000 | 2.70 |
| 52 | 6.28 | 0.0074 | 0.0378 | 0.0888 | 0.0000 | 4.21 |
| 53 | 6.41 | 0.0049 | 0.0450 | 0.1185 | 0.0000 | 3.54 |
| 54 | 6.43 | 0.0056 | 0.0466 | 0.1217 | 0.0000 | 3.42 |
| 55 | 6.52 | 0.0169 | 0.0678 | 0.1530 | 0.0000 | 2.35 |
| 56 | 6.63 | 0.0135 | 0.0619 | 0.1455 | 0.0001 | 2.57 |
| 57 | 7.35 | 0.0167 | 0.0684 | 0.1498 | 0.0000 | 2.33 |
| 58 | 7.40 | 0.0173 | 0.0714 | 0.1553 | 0.0000 | 2.23 |
| 59 | 7.46 | 0.0208 | 0.0735 | 0.1582 | 0.0001 | 2.16 |
| 60 | 7.47 | 0.0155 | 0.0641 | 0.1410 | 0.0001 | 2.48 |
| 61 | 7.48 | 0.0204 | 0.0733 | 0.1576 | 0.0001 | 2.17 |
| 62 | 7.77 | 0.0176 | 0.0778 | 0.1717 | 0.0000 | 2.04 |
| 63 | 7.80 | 0.0143 | 0.0571 | 0.1245 | 0.0001 | 2.78 |
| 64 | 7.81 | 0.0183 | 0.0782 | 0.1729 | 0.0000 | 2.03 |
| 65 | 7.94 | 0.0101 | 0.0466 | 0.1054 | 0.0024 | 3.25 |
| 66 | 7.97 | 0.0123 | 0.0549 | 0.1224 | 0.0001 | 2.89 |
| 67 | 8.27 | 0.0121 | 0.0625 | 0.1458 | 0.0003 | 2.53 |
| 68 | 8.27 | 0.0107 | 0.0573 | 0.1351 | 0.0003 | 2.76 |
| 69 | 8.43 | 0.0138 | 0.0657 | 0.1493 | 0.0007 | 2.40 |
| 70 | 8.68 | 0.0131 | 0.0602 | 0.1360 | 0.0007 | 2.61 |
| 71 | 8.79 | 0.0144 | 0.0619 | 0.1367 | 0.0012 | 2.52 |
| 72 | 8.82 | 0.0116 | 0.0535 | 0.1205 | 0.0010 | 2.92 |
| 73 | 9.22 | 0.0123 | 0.0602 | 0.1385 | 0.0009 | 2.60 |
| 74 | 9.24 | 0.0113 | 0.0602 | 0.1403 | 0.0013 | 2.59 |
| 75 | 9.30 | 0.0143 | 0.0634 | 0.1420 | 0.0012 | 2.46 |
| 76 | 9.42 | 0.0162 | 0.0685 | 0.1519 | 0.0010 | 2.29 |
| 77 | 9.53 | 0.0181 | 0.0752 | 0.1663 | 0.0015 | 2.07 |
| 78 | 9.72 | 0.0142 | 0.0600 | 0.1338 | 0.0028 | 2.54 |
| 79 | 9.73 | 0.0163 | 0.0674 | 0.1495 | 0.0022 | 2.28 |
| 80 | 9.75 | 0.0176 | 0.0743 | 0.1648 | 0.0013 | 2.11 |
| 81 | 9.79 | 0.0184 | 0.0855 | 0.1925 | 0.0020 | 1.82 |
| 82 | 9.81 | 0.0216 | 0.0927 | 0.2057 | 0.0020 | 1.68 |
| 83 | 10.66 | 0.0291 | 0.1035 | 0.2215 | 0.0003 | 1.53 |
| 84 | 10.68 | 0.0287 | 0.1051 | 0.2267 | 0.0003 | 1.51 |
| 85 | 10.97 | 0.0269 | 0.0914 | 0.1962 | 0.0007 | 1.73 |
| 86 | 11.03 | 0.0339 | 0.1059 | 0.2227 | 0.0007 | 1.49 |
| 87 | 11.25 | 0.0191 | 0.0958 | 0.2194 | 0.0004 | 1.65 |
| 88 | 11.28 | 0.0177 | 0.0883 | 0.2027 | 0.0004 | 1.79 |
| 89 | 11.40 | 0.0381 | 0.1105 | 0.2282 | 0.0004 | 1.43 |
| 90 | 11.47 | 0.0343 | 0.0982 | 0.2021 | 0.0005 | 1.61 |
| 91 | 11.51 | 0.0177 | 0.0832 | 0.1900 | 0.0003 | 1.91 |
| 92 | 11.58 | 0.0163 | 0.0752 | 0.1710 | 0.0002 | 2.11 |
| 93 | 11.67 | 0.0202 | 0.0894 | 0.2015 | 0.0008 | 1.76 |
| 94 | 11.76 | 0.0237 | 0.0934 | 0.2071 | 0.0005 | 1.70 |
| 95 | 11.84 | 0.0190 | 0.0762 | 0.1694 | 0.0001 | 2.09 |
| 96 | 11.87 | 0.0233 | 0.0841 | 0.1844 | 0.0002 | 1.89 |
| 97 | 12.15 | 0.0245 | 0.0880 | 0.1905 | 0.0002 | 1.80 |
| 98 | 12.18 | 0.0289 | 0.1112 | 0.2426 | 0.0003 | 1.43 |
| 99 | 12.19 | 0.0257 | 0.0911 | 0.1967 | 0.0002 | 1.74 |
| 100 | 12.31 | 0.0259 | 0.0994 | 0.2182 | 0.0002 | 1.60 |
| 101 | 12.49 | 0.0288 | 0.1161 | 0.2551 | 0.0000 | 1.37 |
| 102 | 12.56 | 0.0304 | 0.1255 | 0.2764 | 0.0001 | 1.27 |
| 103 | 12.64 | 0.0305 | 0.1103 | 0.2365 | 0.0000 | 1.44 |
| 104 | 12.66 | 0.0271 | 0.1021 | 0.2221 | 0.0001 | 1.56 |
| 105 | 13.94 | 0.0284 | 0.0886 | 0.1875 | 0.0009 | 1.78 |
| 106 | 13.96 | 0.0296 | 0.0905 | 0.1901 | 0.0013 | 1.73 |
| 107 | 15.18 | 0.0350 | 0.1086 | 0.2327 | 0.0003 | 1.46 |
| 108 | 15.25 | 0.0324 | 0.0963 | 0.2024 | 0.0000 | 1.65 |
| 109 | 15.35 | 0.0691 | 0.2181 | 0.4557 | 0.0000 | 0.730 |
| 110 | 15.38 | 0.0610 | 0.1937 | 0.4068 | 0.0002 | 0.821 |
| 111 | 15.41 | 0.0872 | 0.2629 | 0.5468 | 0.0004 | 0.604 |
| 112 | 15.89 | 0.0763 | 0.2305 | 0.4807 | 0.0013 | 0.687 |
| 113 | 16.02 | 0.0839 | 0.2471 | 0.5160 | 0.0034 | 0.635 |
| 114 | 16.09 | 0.0961 | 0.3054 | 0.6506 | 0.0019 | 0.518 |
| 115 | 16.29 | 0.0895 | 0.2640 | 0.5505 | 0.0016 | 0.599 |
| 116 | 16.48 | 0.1093 | 0.2833 | 0.5757 | 0.0031 | 0.556 |
| 117 | 16.90 | 0.0980 | 0.2539 | 0.5134 | 0.0026 | 0.620 |
| 118 | 16.91 | 0.1025 | 0.2557 | 0.5114 | 0.0032 | 0.615 |
| 119 | 16.91 | 0.1088 | 0.2729 | 0.5445 | 0.0022 | 0.579 |
| 120 | 16.98 | 0.1048 | 0.2648 | 0.5279 | 0.0016 | 0.598 |
| 121 | 17.25 | 0.0931 | 0.2479 | 0.4994 | 0.0026 | 0.635 |
| 122 | 17.34 | 0.1076 | 0.2702 | 0.5420 | 0.0018 | 0.585 |
| 123 | 17.41 | 0.1029 | 0.2491 | 0.4936 | 0.0042 | 0.628 |
| 124 | 17.62 | 0.1128 | 0.2662 | 0.5238 | 0.0007 | 0.596 |
| 125 | 17.99 | 0.0876 | 0.2090 | 0.4114 | 0.0083 | 0.732 |
| 126 | 18.00 | 0.1110 | 0.2840 | 0.5740 | 0.0098 | 0.542 |
| 127 | 18.02 | 0.0950 | 0.2273 | 0.4470 | 0.0037 | 0.689 |
| 128 | 18.04 | 0.1115 | 0.2943 | 0.5972 | 0.0022 | 0.537 |
| 129 | 18.18 | 0.0901 | 0.2287 | 0.4558 | 0.0051 | 0.681 |
| 130 | 18.23 | 0.0953 | 0.2339 | 0.4616 | 0.0051 | 0.666 |
| 131 | 18.33 | 0.0797 | 0.2007 | 0.3975 | 0.0036 | 0.779 |
| 132 | 18.38 | 0.0824 | 0.2067 | 0.4087 | 0.0041 | 0.755 |
| 133 | 18.50 | 0.1027 | 0.2459 | 0.4853 | 0.0021 | 0.642 |
| 134 | 18.58 | 0.1068 | 0.2554 | 0.5013 | 0.0008 | 0.621 |
| 135 | 18.58 | 0.1015 | 0.2290 | 0.4438 | 0.0018 | 0.690 |
| 136 | 18.69 | 0.0862 | 0.1953 | 0.3790 | 0.0021 | 0.806 |
| 137 | 18.91 | 0.1065 | 0.2363 | 0.4597 | 0.0009 | 0.671 |
| 138 | 19.08 | 0.1014 | 0.2365 | 0.4628 | 0.0008 | 0.671 |
| 139 | 19.44 | 0.1032 | 0.2415 | 0.4711 | 0.0018 | 0.654 |
| 140 | 19.46 | 0.1047 | 0.2278 | 0.4385 | 0.0022 | 0.692 |
| 141 | 19.48 | 0.1002 | 0.2309 | 0.4497 | 0.0018 | 0.684 |
| 142 | 19.50 | 0.0944 | 0.2102 | 0.4055 | 0.0026 | 0.748 |
| 143 | 19.54 | 0.0838 | 0.2066 | 0.4103 | 0.0029 | 0.760 |
| 144 | 19.73 | 0.0941 | 0.2147 | 0.4159 | 0.0028 | 0.732 |
| 145 | 19.75 | 0.1082 | 0.2507 | 0.4881 | 0.0024 | 0.629 |
| 146 | 19.79 | 0.0981 | 0.2201 | 0.4252 | 0.0031 | 0.713 |
| 147 | 19.89 | 0.0966 | 0.2052 | 0.3918 | 0.0032 | 0.764 |
| 148 | 19.96 | 0.1393 | 0.3065 | 0.5918 | 0.0028 | 0.515 |
| 149 | 20.60 | 0.1667 | 0.3188 | 0.5931 | 0.0010 | 0.498 |
| 150 | 20.61 | 0.1106 | 0.2380 | 0.4554 | 0.0022 | 0.662 |
| 151 | 20.76 | 0.1036 | 0.2289 | 0.4400 | 0.0097 | 0.667 |
| 152 | 21.30 | 0.1401 | 0.2725 | 0.5062 | 0.0020 | 0.580 |
| 153 | 21.52 | 0.1354 | 0.2612 | 0.4835 | 0.0029 | 0.603 |
| 154 | 21.61 | 0.1218 | 0.2399 | 0.4454 | 0.0038 | 0.653 |
| 155 | 21.67 | 0.1183 | 0.2350 | 0.4377 | 0.0037 | 0.667 |
| 156 | 21.87 | 0.1206 | 0.2234 | 0.4090 | 0.0026 | 0.704 |
| 157 | 21.90 | 0.1287 | 0.2309 | 0.4195 | 0.0095 | 0.662 |
| 158 | 21.93 | 0.1442 | 0.2647 | 0.4839 | 0.0026 | 0.595 |
| 159 | 21.95 | 0.1458 | 0.2636 | 0.4802 | 0.0103 | 0.581 |
| 160 | 22.21 | 0.1136 | 0.2188 | 0.4034 | 0.0084 | 0.700 |
| 161 | 22.24 | 0.1470 | 0.2726 | 0.4983 | 0.0093 | 0.565 |
| 162 | 22.25 | 0.1191 | 0.2115 | 0.3828 | 0.0121 | 0.712 |
| 163 | 22.25 | 0.1123 | 0.1991 | 0.3601 | 0.0120 | 0.754 |
| 164 | 22.52 | 0.0968 | 0.1645 | 0.2943 | 0.0284 | 0.825 |
| 165 | 22.52 | 0.1048 | 0.1771 | 0.3163 | 0.0299 | 0.769 |
| 166 | 22.64 | 0.1595 | 0.2624 | 0.4658 | 0.0278 | 0.548 |
| 167 | 22.76 | 0.1431 | 0.2383 | 0.4243 | 0.0121 | 0.636 |
| 168 | 23.00 | 0.1236 | 0.2136 | 0.3830 | 0.0375 | 0.634 |
| 169 | 23.01 | 0.1279 | 0.2197 | 0.3933 | 0.0284 | 0.642 |
| 170 | 23.02 | 0.1275 | 0.2141 | 0.3812 | 0.0322 | 0.646 |
| 171 | 23.02 | 0.1197 | 0.2010 | 0.3580 | 0.0308 | 0.686 |
| 172 | 23.31 | 0.0944 | 0.1673 | 0.3021 | 0.0008 | 0.947 |
| 173 | 23.91 | 0.1669 | 0.2691 | 0.4730 | 0.1261 | 0.403 |
| 174 | 24.12 | 0.1785 | 0.2767 | 0.4810 | 0.0925 | 0.431 |
| 175 | 24.17 | 0.1753 | 0.2763 | 0.4825 | 0.0055 | 0.565 |
| 176 | 24.17 | 0.1660 | 0.2605 | 0.4542 | 0.0074 | 0.594 |
| 177 | 24.68 | 0.2522 | 0.3874 | 0.6702 | 0.0458 | 0.367 |
| 178 | 24.81 | 0.2161 | 0.3319 | 0.5739 | 0.0478 | 0.419 |
| 179 | 24.93 | 0.1544 | 0.2351 | 0.4054 | 0.0301 | 0.600 |
| 180 | 25.11 | 0.2432 | 0.3705 | 0.6387 | 0.0024 | 0.427 |

Over the whole mesh at 300 K, with the branches numbered by frequency and the means weighted by heat capacity:

| Branch | Mean THz | Heat capacity (kJ/(m³ K)) | Mean speed (km/s) | Mean width (THz) | Particle conductivity (mW/(m K)) |
| --- | --- | --- | --- | --- | --- |
| 1 | 0.84 | 16.7 | 1.186 | 0.0220 | 105.8 |
| 2 | 1.01 | 17.2 | 0.909 | 0.0272 | 100.3 |
| 3 | 1.14 | 17.2 | 0.715 | 0.0318 | 32.5 |
| 4 | 1.22 | 17.4 | 0.435 | 0.0392 | 11.5 |
| 5 | 1.29 | 17.4 | 0.452 | 0.0443 | 17.8 |
| 6 | 1.36 | 17.4 | 0.278 | 0.0404 | 2.8 |
| 7 | 1.42 | 17.4 | 0.323 | 0.0416 | 7.2 |
| 8 | 1.47 | 17.4 | 0.385 | 0.0371 | 4.7 |
| 9 | 1.54 | 17.4 | 0.316 | 0.0322 | 4.4 |
| 10 | 1.61 | 17.4 | 0.409 | 0.0337 | 8.5 |
| 11 | 1.66 | 17.4 | 0.375 | 0.0314 | 8.6 |
| 12 | 1.71 | 17.3 | 0.202 | 0.0307 | 1.8 |
| 13 | 1.77 | 17.3 | 0.289 | 0.0285 | 5.7 |
| 14 | 1.83 | 17.3 | 0.244 | 0.0325 | 2.4 |
| 15 | 1.87 | 17.3 | 0.256 | 0.0295 | 2.8 |
| 16 | 1.91 | 17.3 | 0.209 | 0.0281 | 2.2 |
| 17 | 1.95 | 17.3 | 0.237 | 0.0273 | 2.5 |
| 18 | 2.02 | 17.3 | 0.300 | 0.0270 | 4.3 |
| 19 | 2.07 | 17.3 | 0.287 | 0.0313 | 3.5 |
| 20 | 2.11 | 17.3 | 0.184 | 0.0321 | 1.2 |
| 21 | 2.17 | 17.3 | 0.246 | 0.0384 | 1.8 |
| 22 | 2.26 | 17.3 | 0.329 | 0.0495 | 2.9 |
| 23 | 2.34 | 17.3 | 0.346 | 0.0570 | 3.8 |
| 24 | 2.39 | 17.2 | 0.382 | 0.0646 | 2.6 |
| 25 | 2.45 | 17.2 | 0.221 | 0.0406 | 1.4 |
| 26 | 2.50 | 17.2 | 0.355 | 0.0539 | 3.5 |
| 27 | 2.58 | 17.2 | 0.424 | 0.0599 | 5.1 |
| 28 | 2.65 | 17.2 | 0.204 | 0.0816 | 1.1 |
| 29 | 2.71 | 17.2 | 0.278 | 0.0905 | 1.5 |
| 30 | 2.79 | 17.2 | 0.494 | 0.0881 | 5.2 |
| 31 | 2.87 | 17.2 | 0.481 | 0.0830 | 3.1 |
| 32 | 2.94 | 17.1 | 0.414 | 0.0825 | 2.4 |
| 33 | 3.02 | 17.1 | 0.412 | 0.0807 | 3.8 |
| 34 | 3.12 | 17.1 | 0.460 | 0.0947 | 2.8 |
| 35 | 3.22 | 17.1 | 0.574 | 0.0864 | 4.9 |
| 36 | 3.28 | 17.1 | 0.517 | 0.1012 | 3.8 |
| 37 | 3.36 | 17.0 | 0.548 | 0.0986 | 5.8 |
| 38 | 3.47 | 17.0 | 1.064 | 0.0771 | 30.6 |
| 39 | 3.57 | 17.0 | 1.116 | 0.0753 | 24.5 |
| 40 | 3.78 | 16.9 | 1.066 | 0.1018 | 16.6 |
| 41 | 3.98 | 16.9 | 1.355 | 0.0905 | 35.9 |
| 42 | 4.09 | 16.8 | 1.422 | 0.0804 | 40.3 |
| 43 | 4.19 | 16.8 | 0.937 | 0.1087 | 19.7 |
| 44 | 4.47 | 16.7 | 1.057 | 0.0901 | 25.8 |
| 45 | 4.68 | 16.7 | 1.656 | 0.0895 | 61.2 |
| 46 | 4.84 | 16.6 | 1.338 | 0.0916 | 40.0 |
| 47 | 4.98 | 16.6 | 1.043 | 0.0911 | 20.0 |
| 48 | 5.09 | 16.5 | 0.784 | 0.0834 | 10.9 |
| 49 | 5.29 | 16.5 | 1.106 | 0.0745 | 26.9 |
| 50 | 5.58 | 16.3 | 0.699 | 0.0673 | 12.3 |
| 51 | 5.75 | 16.3 | 0.688 | 0.0582 | 11.9 |
| 52 | 5.97 | 16.2 | 1.414 | 0.0547 | 58.6 |
| 53 | 6.21 | 16.1 | 1.041 | 0.0549 | 35.1 |
| 54 | 6.31 | 16.0 | 0.821 | 0.0550 | 18.0 |
| 55 | 6.53 | 16.0 | 0.669 | 0.0566 | 13.3 |
| 56 | 6.65 | 15.9 | 1.155 | 0.0596 | 30.2 |
| 57 | 6.82 | 15.8 | 2.009 | 0.0599 | 88.9 |
| 58 | 7.01 | 15.7 | 1.504 | 0.0576 | 68.7 |
| 59 | 7.35 | 15.6 | 2.612 | 0.0560 | 149.0 |
| 60 | 7.48 | 15.5 | 1.312 | 0.0572 | 56.8 |
| 61 | 7.86 | 15.3 | 0.307 | 0.0621 | 4.2 |
| 62 | 7.93 | 15.3 | 0.195 | 0.0619 | 0.9 |
| 63 | 8.13 | 15.2 | 0.365 | 0.0632 | 3.0 |
| 64 | 8.17 | 15.2 | 0.298 | 0.0662 | 2.0 |
| 65 | 8.39 | 15.1 | 0.693 | 0.0648 | 13.5 |
| 66 | 8.46 | 15.0 | 0.632 | 0.0701 | 6.3 |
| 67 | 8.55 | 15.0 | 0.869 | 0.0690 | 18.6 |
| 68 | 8.66 | 14.9 | 0.585 | 0.0694 | 10.4 |
| 69 | 8.79 | 14.8 | 0.758 | 0.0638 | 15.0 |
| 70 | 8.87 | 14.8 | 0.526 | 0.0638 | 5.8 |
| 71 | 8.94 | 14.8 | 0.491 | 0.0653 | 5.7 |
| 72 | 8.99 | 14.7 | 0.610 | 0.0651 | 9.0 |
| 73 | 9.25 | 14.6 | 0.335 | 0.0686 | 2.3 |
| 74 | 9.31 | 14.6 | 0.482 | 0.0669 | 4.1 |
| 75 | 9.40 | 14.5 | 0.583 | 0.0683 | 6.0 |
| 76 | 9.48 | 14.5 | 0.705 | 0.0695 | 10.0 |
| 77 | 9.57 | 14.4 | 0.675 | 0.0706 | 13.0 |
| 78 | 9.63 | 14.4 | 0.765 | 0.0698 | 15.0 |
| 79 | 9.70 | 14.3 | 0.865 | 0.0716 | 15.8 |
| 80 | 9.75 | 14.3 | 0.707 | 0.0769 | 11.8 |
| 81 | 9.89 | 14.2 | 0.681 | 0.0773 | 9.5 |
| 82 | 9.91 | 14.2 | 0.721 | 0.0732 | 9.2 |
| 83 | 10.33 | 14.0 | 0.564 | 0.0779 | 4.2 |
| 84 | 10.38 | 13.9 | 0.533 | 0.0751 | 3.4 |
| 85 | 10.56 | 13.8 | 0.848 | 0.0788 | 10.8 |
| 86 | 10.63 | 13.8 | 0.874 | 0.0808 | 9.4 |
| 87 | 10.77 | 13.7 | 1.170 | 0.0832 | 15.8 |
| 88 | 10.83 | 13.7 | 1.083 | 0.0815 | 16.6 |
| 89 | 10.95 | 13.6 | 1.360 | 0.0908 | 17.5 |
| 90 | 11.00 | 13.6 | 1.184 | 0.0859 | 13.3 |
| 91 | 11.09 | 13.5 | 1.226 | 0.0942 | 13.3 |
| 92 | 11.15 | 13.5 | 1.134 | 0.0887 | 14.2 |
| 93 | 11.55 | 13.2 | 1.390 | 0.0993 | 19.4 |
| 94 | 11.61 | 13.2 | 1.381 | 0.0960 | 20.3 |
| 95 | 11.80 | 13.1 | 1.703 | 0.0969 | 27.1 |
| 96 | 11.88 | 13.0 | 1.766 | 0.0970 | 29.9 |
| 97 | 12.38 | 12.7 | 1.165 | 0.0993 | 11.3 |
| 98 | 12.44 | 12.7 | 1.177 | 0.0973 | 12.2 |
| 99 | 12.75 | 12.5 | 1.333 | 0.0995 | 15.3 |
| 100 | 12.82 | 12.4 | 1.283 | 0.0967 | 15.7 |
| 101 | 13.03 | 12.3 | 0.944 | 0.1013 | 8.1 |
| 102 | 13.09 | 12.3 | 0.971 | 0.1011 | 8.9 |
| 103 | 13.44 | 12.0 | 1.430 | 0.1046 | 18.3 |
| 104 | 13.58 | 12.0 | 1.174 | 0.1046 | 14.4 |
| 105 | 13.98 | 11.7 | 0.650 | 0.1006 | 4.3 |
| 106 | 14.07 | 11.6 | 0.781 | 0.0989 | 5.1 |
| 107 | 14.84 | 11.1 | 1.100 | 0.1101 | 7.4 |
| 108 | 14.91 | 11.1 | 0.926 | 0.1075 | 5.4 |
| 109 | 15.58 | 10.7 | 0.445 | 0.2761 | 0.5 |
| 110 | 15.76 | 10.5 | 0.873 | 0.2432 | 2.1 |
| 111 | 15.81 | 10.5 | 1.032 | 0.2440 | 3.1 |
| 112 | 16.04 | 10.4 | 0.464 | 0.2693 | 0.6 |
| 113 | 16.16 | 10.3 | 0.821 | 0.2818 | 1.8 |
| 114 | 16.29 | 10.2 | 0.433 | 0.2867 | 0.5 |
| 115 | 16.48 | 10.1 | 0.882 | 0.2821 | 1.9 |
| 116 | 16.63 | 10.0 | 0.675 | 0.2778 | 1.2 |
| 117 | 16.87 | 9.8 | 0.736 | 0.2565 | 1.5 |
| 118 | 16.94 | 9.8 | 0.701 | 0.2475 | 1.4 |
| 119 | 17.10 | 9.7 | 0.494 | 0.2244 | 1.0 |
| 120 | 17.23 | 9.6 | 0.545 | 0.2402 | 1.0 |
| 121 | 17.39 | 9.5 | 0.319 | 0.2595 | 0.4 |
| 122 | 17.48 | 9.5 | 0.661 | 0.2545 | 1.2 |
| 123 | 17.71 | 9.3 | 0.640 | 0.2483 | 1.5 |
| 124 | 17.82 | 9.2 | 0.505 | 0.2506 | 0.7 |
| 125 | 17.95 | 9.2 | 0.306 | 0.2460 | 0.2 |
| 126 | 18.01 | 9.1 | 0.368 | 0.2351 | 0.4 |
| 127 | 18.06 | 9.1 | 0.279 | 0.2460 | 0.2 |
| 128 | 18.12 | 9.1 | 0.303 | 0.2528 | 0.3 |
| 129 | 18.16 | 9.0 | 0.290 | 0.2425 | 0.2 |
| 130 | 18.21 | 9.0 | 0.339 | 0.2489 | 0.3 |
| 131 | 18.29 | 8.9 | 0.483 | 0.2337 | 0.6 |
| 132 | 18.37 | 8.9 | 0.423 | 0.2411 | 0.5 |
| 133 | 18.49 | 8.8 | 0.464 | 0.2290 | 0.5 |
| 134 | 18.57 | 8.8 | 0.452 | 0.2255 | 0.6 |
| 135 | 18.67 | 8.7 | 0.538 | 0.2235 | 0.8 |
| 136 | 18.76 | 8.7 | 0.480 | 0.2321 | 0.6 |
| 137 | 18.96 | 8.5 | 0.600 | 0.2225 | 1.2 |
| 138 | 19.10 | 8.5 | 0.945 | 0.2234 | 2.5 |
| 139 | 19.45 | 8.2 | 0.632 | 0.2455 | 1.2 |
| 140 | 19.55 | 8.2 | 0.708 | 0.2425 | 1.2 |
| 141 | 19.64 | 8.1 | 0.712 | 0.2444 | 1.1 |
| 142 | 19.74 | 8.1 | 0.713 | 0.2483 | 1.2 |
| 143 | 19.82 | 8.0 | 0.718 | 0.2481 | 1.2 |
| 144 | 19.93 | 8.0 | 0.558 | 0.2469 | 0.8 |
| 145 | 20.01 | 7.9 | 0.691 | 0.2620 | 1.0 |
| 146 | 20.10 | 7.9 | 0.768 | 0.2594 | 1.4 |
| 147 | 20.20 | 7.8 | 0.694 | 0.2700 | 0.9 |
| 148 | 20.35 | 7.7 | 0.974 | 0.2784 | 2.5 |
| 149 | 20.56 | 7.6 | 0.426 | 0.2505 | 0.4 |
| 150 | 20.73 | 7.5 | 0.366 | 0.2641 | 0.4 |
| 151 | 21.01 | 7.3 | 0.982 | 0.2590 | 2.1 |
| 152 | 21.13 | 7.3 | 1.147 | 0.2577 | 3.7 |
| 153 | 21.30 | 7.2 | 0.941 | 0.2616 | 2.0 |
| 154 | 21.48 | 7.1 | 0.930 | 0.2745 | 4.7 |
| 155 | 21.63 | 7.0 | 0.643 | 0.2739 | 1.2 |
| 156 | 21.81 | 6.9 | 0.877 | 0.2607 | 1.9 |
| 157 | 21.96 | 6.8 | 0.292 | 0.2722 | 0.2 |
| 158 | 22.01 | 6.8 | 0.336 | 0.2483 | 0.2 |
| 159 | 22.08 | 6.8 | 0.398 | 0.2338 | 0.5 |
| 160 | 22.15 | 6.7 | 0.532 | 0.2301 | 1.3 |
| 161 | 22.22 | 6.7 | 0.392 | 0.2238 | 0.6 |
| 162 | 22.29 | 6.6 | 0.347 | 0.2229 | 0.3 |
| 163 | 22.41 | 6.6 | 0.361 | 0.2542 | 0.4 |
| 164 | 22.48 | 6.5 | 0.340 | 0.2489 | 0.7 |
| 165 | 22.55 | 6.5 | 0.179 | 0.2380 | 0.1 |
| 166 | 22.60 | 6.5 | 0.352 | 0.2511 | 0.3 |
| 167 | 22.70 | 6.4 | 0.496 | 0.2472 | 1.4 |
| 168 | 22.80 | 6.4 | 0.448 | 0.2406 | 0.5 |
| 169 | 22.97 | 6.3 | 0.127 | 0.2817 | 0.0 |
| 170 | 23.00 | 6.3 | 0.220 | 0.2798 | 0.1 |
| 171 | 23.07 | 6.2 | 0.463 | 0.2539 | 2.1 |
| 172 | 23.20 | 6.2 | 0.835 | 0.2254 | 3.4 |
| 173 | 23.92 | 5.8 | 0.065 | 0.4062 | 0.0 |
| 174 | 24.01 | 5.8 | 0.236 | 0.3512 | 0.1 |
| 175 | 24.13 | 5.7 | 0.100 | 0.3664 | 0.0 |
| 176 | 24.23 | 5.7 | 0.417 | 0.3003 | 0.4 |
| 177 | 24.70 | 5.4 | 0.089 | 0.4593 | 0.0 |
| 178 | 24.79 | 5.4 | 0.155 | 0.3766 | 0.0 |
| 179 | 24.87 | 5.4 | 0.309 | 0.4102 | 0.2 |
| 180 | 24.99 | 5.3 | 1.000 | 0.3042 | 3.2 |

The heat capacity comes to 2.24 MJ/(m³ K), and the last column to 1.89 W/(m K). The mean mode moves at 0.71 km/s and has a width of 0.12 THz, against a mean spacing between branches of 26.08/180 = 0.14 THz. Weighted by the particle conductivity, the median speed is 2.27 km/s, the median lifetime 2.6 ps and the median mean free path 6.1 nm.

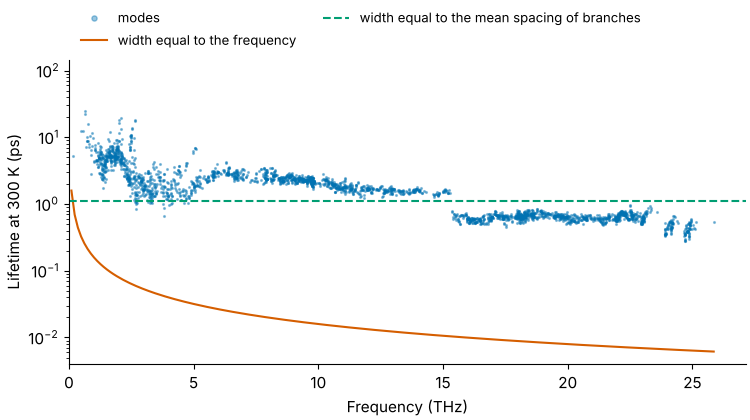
The lifetimes at 300 K of 2,500 modes of S49, picked at random from the mesh's distinct wave vectors. Modes below the dashed line overlap their neighbours, as do some above it where branches crowd. Below the solid line a mode would hardly oscillate, and none of those drawn lies there.

#### The conductivity

Conductivities are in W/(m K). x, y and z are the Cartesian axes in which the conventional cell's unit vectors are a = (1.000, 0.000, −0.001), b = (0.000, 1.000, 0.000), c = (−0.319, 0.000, 0.948).

| T (K) | xx | yy | zz | yz | xz | xy | Mean as particles | Mean between branches | Mean in total | Width ÷ frequency, capped at 100%, mean by heat capacity |
| --- | --- | --- | --- | --- | --- | --- | --- | --- | --- | --- |
| 50 | 5.661 | 3.507 | 1.855 | 0.000 | −0.107 | 0.000 | 3.622 | 0.053 | 3.675 | 0.3% |
| 100 | 5.515 | 4.895 | 0.933 | 0.000 | −0.074 | 0.000 | 3.593 | 0.188 | 3.781 | 0.6% |
| 150 | 5.048 | 4.712 | 0.683 | 0.000 | −0.060 | 0.000 | 3.157 | 0.324 | 3.481 | 0.8% |
| 200 | 4.449 | 4.168 | 0.588 | 0.000 | −0.052 | 0.000 | 2.629 | 0.440 | 3.068 | 1.0% |
| 300 | 3.599 | 3.336 | 0.535 | 0.000 | −0.044 | 0.000 | 1.888 | 0.602 | 2.490 | 1.5% |
| 400 | 3.092 | 2.839 | 0.522 | 0.000 | −0.039 | 0.000 | 1.456 | 0.695 | 2.151 | 1.9% |
| 500 | 2.758 | 2.517 | 0.516 | 0.000 | −0.036 | 0.000 | 1.181 | 0.749 | 1.930 | 2.4% |
| 600 | 2.519 | 2.291 | 0.513 | 0.000 | −0.033 | 0.000 | 0.992 | 0.782 | 1.774 | 2.9% |
| 750 | 2.262 | 2.053 | 0.510 | 0.000 | −0.030 | 0.000 | 0.799 | 0.809 | 1.608 | 3.6% |
| 900 | 2.077 | 1.886 | 0.509 | 0.000 | −0.027 | 0.000 | 0.669 | 0.822 | 1.491 | 4.3% |

At 300 K the principal values are 0.534, 3.34 and 3.60, and the terms between branches give 24% of the mean. From 300 to 600 K the mean goes as T to the power −0.49, where particles with a classical heat capacity would give −1. The value at 50 K hangs on few modes, and is the least sure.

With the heat capacity C, the mean conductivity gives the diffusivity κ/C, which sets how fast a change of temperature spreads, and the effusivity √(κC), which sets how much heat a surface takes up.

| T (K) | κ (W/(m K)) | C (MJ/(m³ K)) | Diffusivity (mm²/s) | Effusivity (W √s/(m² K)) |
| --- | --- | --- | --- | --- |
| 100 | 3.78 | 0.985 | 3.84 | 1930 |
| 300 | 2.49 | 2.24 | 1.11 | 2360 |
| 600 | 1.77 | 2.84 | 0.625 | 2250 |

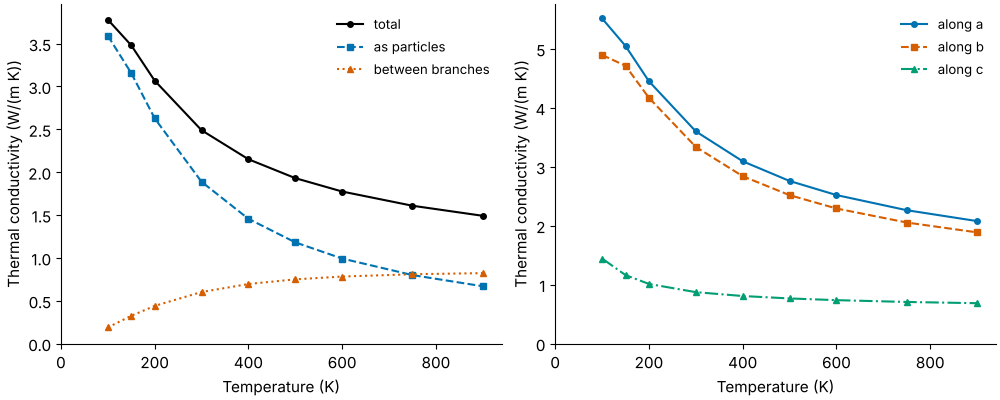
The lattice's thermal conductivity of S49, from the first run (on a mesh, with Lorentzian lines), as the mean over directions with its two parts (left), and in total along the conventional cell's axes (right).

#### Which phonons carry it

| Frequency (THz) | Particle conductivity at 300 K (mW/(m K)) |
| --- | --- |
| 0.00 to 1.29 | 266.3 |
| 1.29 to 2.59 | 83.3 |
| 2.59 to 3.88 | 108.3 |
| 3.88 to 5.17 | 243.5 |
| 5.17 to 6.46 | 171.2 |
| 6.46 to 7.76 | 365.7 |
| 7.76 to 9.05 | 136.5 |
| 9.05 to 10.34 | 99.8 |
| 10.34 to 11.64 | 159.8 |
| 11.64 to 12.93 | 110.0 |
| 12.93 to 14.22 | 54.0 |
| 14.22 to 15.51 | 16.1 |
| 15.51 to 16.81 | 11.4 |
| 16.81 to 18.10 | 9.4 |
| 18.10 to 19.39 | 8.1 |
| 19.39 to 20.69 | 12.9 |
| 20.69 to 21.98 | 15.9 |
| 21.98 to 23.27 | 8.7 |
| 23.27 to 24.56 | 3.8 |
| 24.56 to 25.86 | 3.4 |

| Mean free path up to (nm) | Share of the particle conductivity |
| --- | --- |
| 0.48 | 0.9% |
| 0.96 | 3.7% |
| 1.9 | 11.1% |
| 3.9 | 30.6% |
| 7.7 | 60.6% |
| 15 | 87.6% |
| 31 | 95.7% |
| 62 | 98.4% |

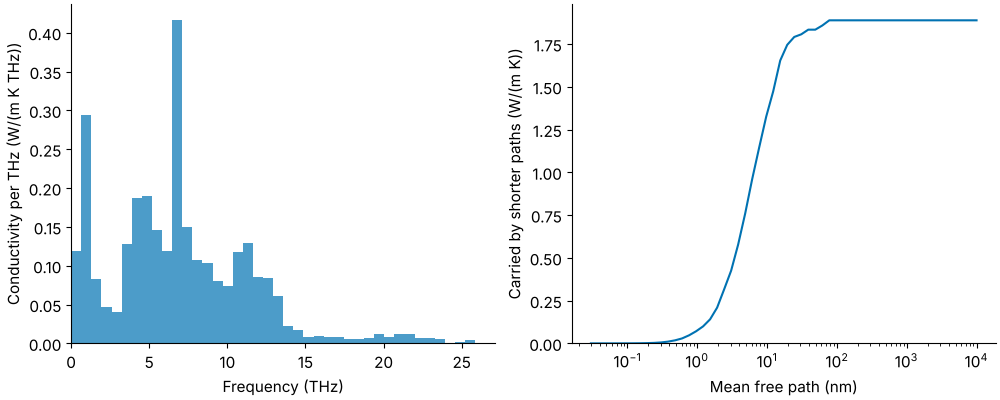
Which phonons of S49 carry the particle part of the conductivity at 300 K, by frequency (left) and accumulated over mean free path (right). Half of it comes from under 6.7 THz, and half from paths shorter than 6.1 nm.

Walls a distance L apart add a rate of about v/L to each mode. This is the mean conductivity with them, taking the terms between branches as unchanged, beside that of an isotopically pure crystal.

| T (K) | Large crystal | L = 10 nm | L = 30 nm | L = 100 nm | L = 1,000 nm | No isotopes |
| --- | --- | --- | --- | --- | --- | --- |
| 100 | 3.78 | 1.25 | 2.03 | 2.87 | 3.64 | 3.81 |
| 300 | 2.49 | 1.75 | 2.11 | 2.34 | 2.47 | 2.50 |
| 600 | 1.77 | 1.54 | 1.67 | 1.74 | 1.77 | 1.78 |

#### Convergence

At 300 K, as means over directions in W/(m K):

| Run | Wave vectors | Range of the constants (Å) | As particles | Between branches | Total |
| --- | --- | --- | --- | --- | --- |
| Main | 72 | 5.36 | 1.888 | 0.602 | 2.490 |
| Coarser mesh | 24 | 5.36 | 1.523 | 0.594 | 2.117 |
| Coarser mesh and shorter range | 24 | 4.40 | 1.446 | 0.598 | 2.044 |

The runs' differences give an error bar on the mean at 300 K. Where the finer mesh gives more, what a mesh misses is taken to go as its spacing.

| Source | Arithmetic | Change (W/(m K)) |
| --- | --- | --- |
| Mesh, carried on to an endless one | (2.490 − 2.117)/(∛(72/24) − 1) | 0.843 |
| Range of the constants | 2.044 − 2.117 | −0.073 |

The root of the sum of their squares is 0.846 W/(m K).

A finite mesh misses the longest sound waves, and relaxation times treat collisions that keep the crystal momentum as if they resisted the flow. Both tend to make the value too low, and leaving out four-phonon scattering and defects makes it too high.

### The polymorph's values

At 300 K the mean is 2.5 ± 0.8 W/(m K). That bar is the mean's alone, and covers the mesh and the range of the third-order constants, but those constants weren't tested against DFT for S49. It doesn't cover the harmonic supercell's size, four-phonon scattering, the shift of frequencies with temperature or defects, which may matter more.

At 300 K S49 conducts 3.60, 3.34 and 0.872 W/(m K) along its conventional axes a, b and c. Half of its particle part comes from mean free paths under 6.1 nm, and grains of 30 nm would bring the mean down to 2.11 W/(m K).

In S49 a coarser mesh changes the value at 300 K by −15%, so it isn't converged to better than that. With the force constants interpolated between the supercell's own wave vectors, S49 has imaginary modes down to 0.33i THz, which are left out of any sum that meets them. At q = (0, 0, 1/5) in the conventional cell's reciprocal axes, interpolation gives 0.33i THz, and a supercell that holds that wave vector gives 0.14 THz. So that mode is an artefact of the interpolation. False softness tends to overstate the atoms' thermal motion, and makes other values that hang on the lowest modes less sure. For Ag in S49 43% of the rms force isn't harmonic at 300 K, so that element's motion is rough from there. No separate long-range electric term is added to the phonons, so the splitting of longitudinal from transverse optical modes is missing at Γ and rough near it. The values are for a perfect crystal, and assume that the phase survives at each temperature.



## Inelastic neutron scattering of polymorph S49

The phonons here are calculated in the learned interatomic potential that was used for the structure search.

A neutron that creates a phonon loses that phonon's energy, so the scattering at each momentum transfer Q maps the spectrum. For one mode of angular frequency ω and eigenvector e, the strength is |Σ b·exp(−Q·U·Q/2)·(Q·e)/√m|²·(n + 1)·ħ/(2ω). Σ runs over the primitive cell's N atoms, b is the natural element's coherent scattering length in pymatgen's table, U the atom's mean square displacement, m its mass and n the mode's occupation. The dynamical matrix is taken at Q with the atoms' positions in its phases, so e already holds the phase factor through which the atoms interfere. S(Q, E) is the sum of the strengths in an energy bin, averaged over the directions of Q, and divided by N and by the bin's width. Modes under 0.1 THz are left out.

### Polymorph S49

The phonons are the learned potential's, from a supercell of 3000 atoms. In each of 40 shells of Q, 0.25 1/Å thick, 100 vectors were drawn at random. The table gives S(Q, E) in thousandths of fm² per meV and atom, averaged over ranges of Q in 1/Å. Empty rows are skipped. Below the optical modes the scattering comes from few of the vectors, and is the least sure. Warming fills the low modes, but its thermal factor also weakens every one-phonon line, so the warm spectrum can lie under the cold one at high energies.

| Energy (meV) | 20 K, Q 0 to 2 | 20 K, Q 2 to 4 | 20 K, Q 4 to 6 | 20 K, Q 6 to 8 | 20 K, Q 8 to 10 | 300 K, Q 2 to 10 |
| --- | --- | --- | --- | --- | --- | --- |
| 0.0 to 2.6 | 0.5 | 5.4 | 34.4 | 15.5 | 48.7 | 206.6 |
| 2.6 to 5.2 | 1.9 | 15.6 | 45.7 | 88.3 | 127.9 | 273.7 |
| 5.2 to 7.8 | 3.1 | 30.3 | 81.8 | 142.8 | 218.2 | 297.4 |
| 7.8 to 10.4 | 2.3 | 20.0 | 53.3 | 98.2 | 146.6 | 171.3 |
| 10.4 to 13.0 | 1.9 | 13.9 | 39.9 | 76.6 | 102.0 | 113.6 |
| 13.0 to 15.6 | 0.9 | 9.8 | 33.5 | 58.1 | 85.1 | 83.3 |
| 15.6 to 18.3 | 0.8 | 7.4 | 22.7 | 41.0 | 61.4 | 54.6 |
| 18.3 to 20.9 | 1.0 | 7.3 | 21.3 | 40.3 | 59.6 | 47.1 |
| 20.9 to 23.5 | 0.7 | 5.5 | 14.8 | 28.0 | 42.4 | 30.7 |
| 23.5 to 26.1 | 0.5 | 4.3 | 12.3 | 21.6 | 37.3 | 24.1 |
| 26.1 to 28.7 | 0.6 | 5.8 | 16.9 | 29.1 | 45.6 | 29.5 |
| 28.7 to 31.3 | 0.5 | 3.6 | 8.1 | 17.1 | 26.2 | 16.0 |
| 31.3 to 33.9 | 0.9 | 9.3 | 22.6 | 43.1 | 58.6 | 36.2 |
| 33.9 to 36.5 | 0.9 | 10.8 | 29.2 | 51.8 | 77.1 | 44.1 |
| 36.5 to 39.1 | 0.9 | 11.9 | 30.2 | 54.8 | 81.9 | 45.5 |
| 39.1 to 41.7 | 0.8 | 11.7 | 30.6 | 51.7 | 79.5 | 43.4 |
| 41.7 to 44.3 | 1.1 | 8.3 | 21.9 | 35.4 | 55.2 | 29.3 |
| 44.3 to 46.9 | 1.2 | 6.9 | 20.2 | 32.7 | 52.4 | 26.6 |
| 46.9 to 49.5 | 0.7 | 3.5 | 9.9 | 18.2 | 27.3 | 13.8 |
| 49.5 to 52.1 | 0.4 | 2.8 | 6.7 | 12.7 | 20.9 | 9.9 |
| 52.1 to 54.8 | 0.5 | 4.0 | 9.7 | 18.9 | 25.9 | 13.2 |
| 54.8 to 57.4 | 0.4 | 2.5 | 6.6 | 14.4 | 17.7 | 9.0 |
| 57.4 to 60.0 | 0.4 | 2.3 | 5.5 | 10.8 | 14.3 | 7.2 |
| 60.0 to 62.6 | 0.3 | 1.9 | 5.0 | 9.6 | 13.7 | 6.5 |
| 62.6 to 65.2 | 0.1 | 2.9 | 7.3 | 11.5 | 20.2 | 9.3 |
| 65.2 to 67.8 | 0.2 | 5.3 | 14.1 | 24.2 | 38.5 | 18.2 |
| 67.8 to 70.4 | 0.3 | 4.8 | 12.5 | 21.4 | 31.9 | 15.4 |
| 70.4 to 73.0 | 0.4 | 5.1 | 13.0 | 21.6 | 35.2 | 16.2 |
| 73.0 to 75.6 | 0.8 | 9.2 | 22.4 | 39.9 | 64.0 | 29.0 |
| 75.6 to 78.2 | 0.6 | 6.4 | 14.7 | 26.0 | 42.7 | 19.2 |
| 78.2 to 80.8 | 0.4 | 3.6 | 8.3 | 14.5 | 24.8 | 10.8 |
| 80.8 to 83.4 | 1.1 | 6.8 | 15.5 | 29.6 | 48.4 | 21.1 |
| 83.4 to 86.0 | 0.7 | 3.9 | 8.9 | 18.0 | 28.5 | 12.5 |
| 86.0 to 88.6 | 0.5 | 2.9 | 6.6 | 13.6 | 18.6 | 8.8 |
| 88.6 to 91.3 | 1.2 | 4.5 | 11.9 | 21.8 | 34.6 | 15.1 |
| 91.3 to 93.9 | 2.1 | 6.7 | 18.2 | 36.5 | 53.7 | 23.8 |
| 93.9 to 96.5 | 1.2 | 3.9 | 11.3 | 22.5 | 32.4 | 14.3 |
| 96.5 to 99.1 | 0.3 | 0.8 | 2.3 | 4.9 | 7.2 | 3.1 |
| 99.1 to 101.7 | 0.6 | 2.2 | 6.6 | 12.3 | 18.5 | 8.1 |
| 101.7 to 104.3 | 0.8 | 2.8 | 8.6 | 17.1 | 22.8 | 10.5 |
| 104.3 to 106.9 | 0.0 | 0.1 | 0.1 | 0.2 | 0.6 | 0.2 |
| 106.9 to 109.5 | 0.0 | 0.0 | 0.0 | 0.0 | 0.2 | 0.0 |

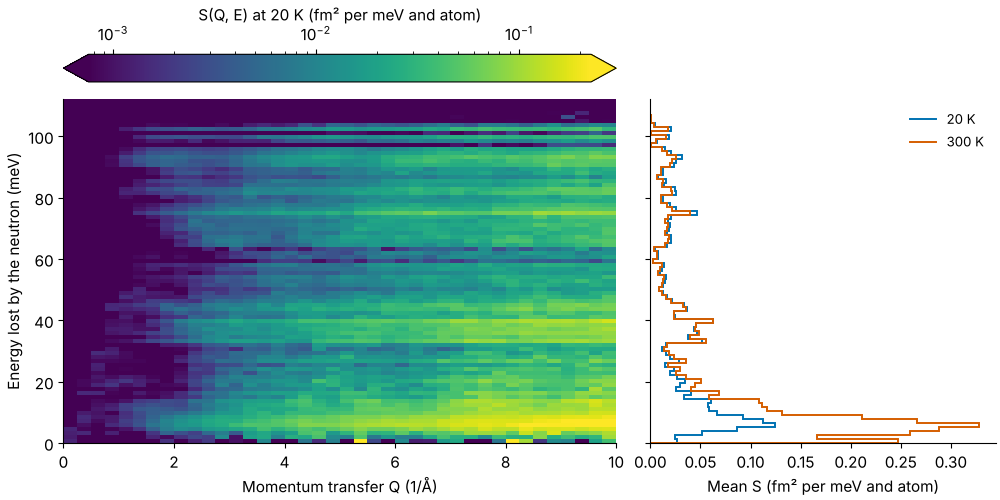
The coherent one-phonon scattering by a powder of S49 at 20 K (left, on a logarithmic scale), and its mean over Q from 2 to 10 1/Å at two temperatures (right). The speckle comes from sampling 100 vectors in each shell of Q.

These are the peaks of the mean spectrum at 20 K. A peak is a bin, 1.30 meV wide, that stands over three combined standard errors above the dip between it and any higher one. The search starts after the first bin that lies wholly above 0.1 THz, and at most the ten highest are listed.

| Energy (meV) | THz | S (fm² per meV and atom) | Standard error of S over ten batches of directions |
| --- | --- | --- | --- |
| 5.9 | 1.42 | 0.1239 | ±0.0017 |
| 20.2 | 4.89 | 0.0349 | ±0.0019 |
| 24.1 | 5.83 | 0.0232 | ±0.0007 |
| 26.7 | 6.46 | 0.0289 | ±0.0008 |
| 33.2 | 8.04 | 0.0514 | ±0.0011 |
| 39.8 | 9.61 | 0.0626 | ±0.0017 |
| 43.7 | 10.56 | 0.0366 | ±0.0010 |
| 75.0 | 18.13 | 0.0467 | ±0.0005 |
| 81.5 | 19.70 | 0.0253 | ±0.0007 |
| 93.2 | 22.54 | 0.0316 | ±0.0005 |

### Limits

As a test, six supercells were drawn from the harmonic phonons' own distribution of displacements, with zero-point motion. This is the rms force that the harmonic constants miss in them, as a share of the whole, at the first of 100, 300 and 600 K where it passes 40%. The test's supercell is smaller than the phonons', and has harmonic constants of its own. A large share need not shift an element's mean frequency much.

| T (K) | All atoms of S49 | O | As | Ag | Au | Tl |
| --- | --- | --- | --- | --- | --- | --- |
| 300 | 19% | 18% | 19% | 43% | 23% | 33% |

The bars cover the sampling alone. Incoherent scattering, absorption, scattering by several phonons and the modes' widths are left out, as is which Q and E an instrument can reach. With the force constants interpolated between the supercell's own wave vectors, S49 has imaginary modes down to 0.33i THz, which are left out of any sum that meets them. At q = (0, 0, 1/5) in the conventional cell's reciprocal axes, interpolation gives 0.33i THz, and a supercell that holds that wave vector gives 0.14 THz. So that mode is an artefact of the interpolation. False softness tends to overstate the atoms' thermal motion, and makes other values that hang on the lowest modes less sure. For Ag in S49 43% of the rms force isn't harmonic at 300 K, so that element's motion is rough from there. No separate long-range electric term is added to the phonons, so the splitting of longitudinal from transverse optical modes is missing at Γ and rough near it.

## Powder patterns and thermal motion of polymorph S49

DFT here is VASP in r²SCAN+rVV10.

The phonons here are calculated in the learned interatomic potential that was used for the structure search.

A powder pattern is how a laboratory would recognise the phase. The lines' places follow from the cell by Bragg's law, λ = 2d sin θ, and their strengths from the structure factor F = Σ f·exp(−2π² g·U·g)·exp(2πi g·r), summed over the atoms. Here g is the reciprocal vector of length 1/d, r an atom's place, U its tensor of mean square displacements, and f its scattering strength. For X-rays f starts at the atomic number and falls with sin θ/λ, and for neutrons it's a fixed length, which doesn't grow with the atomic number. Both come from standard tables for neutral, natural atoms. The wavelength is set to λ = 1.5406 Å (copper Kα₁) throughout.

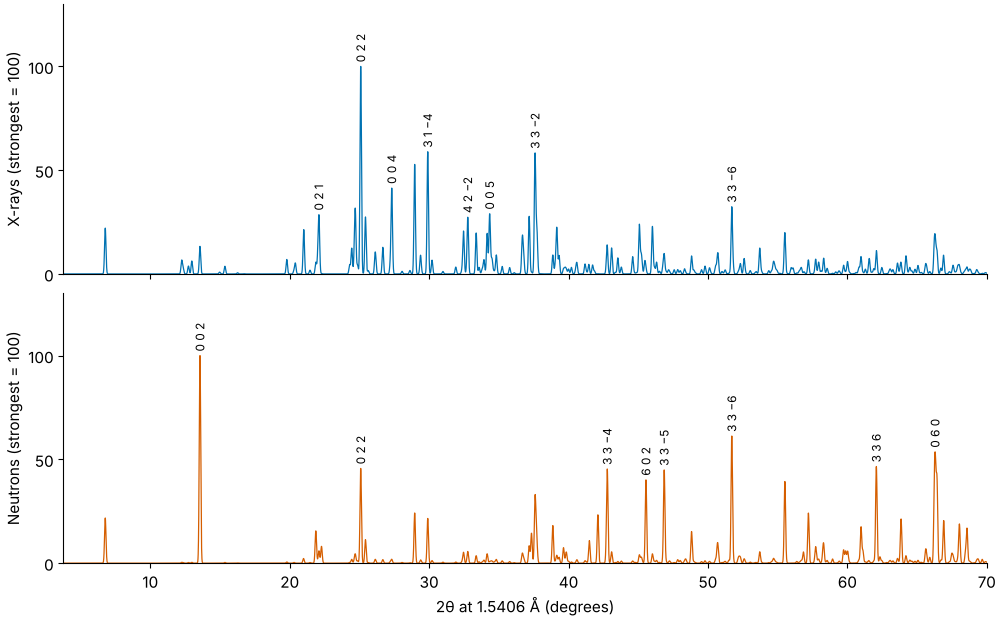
The calculated powder pattern of S49, for X-rays (top) and neutrons (bottom). Lines are given a full width of 0.12°, and some strong peaks are labelled, in the conventional cell of S49, by the reflection that adds the most at their top.

### Polymorph S49

DFT's static cell, in C2/m, has a = 14.606, b = 8.423 and c = 13.740 Å, with α = 90.0°, β = 108.9° and γ = 90.0°. The thermal strain comes from the learned potential's phonons in twelve strained cells. To first order it is the elastic compliance times Σ E·γ/V, where E is a mode's energy with its zero-point part, γ its Grüneisen tensor and V the volume. At 300 K that gives 0.40%, 0.32% and 0.25% along a, b and c. The cell then has a = 14.665, b = 8.449 and c = 13.775 Å, with α = 90.0°, β = 108.7° and γ = 90.0°, which is 1.1% larger in volume. The fractional coordinates are left as DFT's.

#### Thermal motion

An atom of mass m has U = Σ E·e·e*/(m·ω²), averaged over the mesh's wave vectors and summed over the branches, where E is a mode's energy with its zero-point part and e the atom's part of its eigenvector. These come from the learned potential's harmonic phonons, on a mesh of 8×8×4. A finite mesh misses a little of the longest waves' motion. At 300 K the distinct sites have the following, in Å², with B = 8π²U for the mean.

| Element and Wyckoff letter | x | y | z | Least U | Middle | Greatest | Mean U | B |
| --- | --- | --- | --- | --- | --- | --- | --- | --- |
| O j | 0.1984 | 0.1943 | 0.6871 | 0.0049 | 0.0064 | 0.0103 | 0.0072 | 0.57 |
| O i | 0.3378 | 0.0000 | 0.6912 | 0.0053 | 0.0062 | 0.0092 | 0.0069 | 0.54 |
| O j | 0.7873 | 0.8139 | 0.8473 | 0.0050 | 0.0063 | 0.0102 | 0.0071 | 0.56 |
| O j | 0.4537 | 0.1858 | 0.8445 | 0.0048 | 0.0062 | 0.0088 | 0.0066 | 0.52 |
| O j | 0.3664 | 0.3052 | 0.6862 | 0.0049 | 0.0062 | 0.0104 | 0.0072 | 0.57 |
| O i | 0.3025 | 0.0000 | 0.8444 | 0.0055 | 0.0062 | 0.0087 | 0.0068 | 0.54 |
| O j | 0.5312 | 0.1880 | 0.6863 | 0.0050 | 0.0065 | 0.0102 | 0.0072 | 0.57 |
| O i | 0.6728 | 0.0000 | 0.6922 | 0.0056 | 0.0063 | 0.0096 | 0.0072 | 0.57 |
| O j | 0.6194 | 0.3135 | 0.8448 | 0.0050 | 0.0066 | 0.0099 | 0.0072 | 0.57 |
| O i | 0.6396 | 0.0000 | 0.8483 | 0.0056 | 0.0062 | 0.0087 | 0.0068 | 0.54 |
| O i | 0.0089 | 0.0000 | 0.6830 | 0.0061 | 0.0064 | 0.0092 | 0.0072 | 0.57 |
| O i | 0.9754 | 0.0000 | 0.8435 | 0.0058 | 0.0062 | 0.0101 | 0.0074 | 0.58 |
| As j | 0.3239 | 0.1718 | 0.7677 | 0.0036 | 0.0051 | 0.0062 | 0.0050 | 0.39 |
| As j | 0.6590 | 0.1687 | 0.7695 | 0.0036 | 0.0051 | 0.0067 | 0.0051 | 0.41 |
| As j | 0.4943 | 0.6638 | 0.7639 | 0.0037 | 0.0051 | 0.0067 | 0.0052 | 0.41 |
| Ag i | 0.7671 | 0.0000 | 0.5845 | 0.0093 | 0.0126 | 0.0167 | 0.0129 | 1.01 |
| Ag i | 0.8783 | 0.0000 | 0.9892 | 0.0133 | 0.0223 | 0.0309 | 0.0222 | 1.75 |
| Au g | 0.5000 | 0.8059 | 0.0000 | 0.0055 | 0.0070 | 0.0096 | 0.0074 | 0.58 |
| Au i | 0.3255 | 0.0000 | 0.9975 | 0.0053 | 0.0086 | 0.0089 | 0.0076 | 0.60 |
| Tl i | 0.4209 | 0.0000 | 0.5661 | 0.0075 | 0.0101 | 0.0210 | 0.0129 | 1.02 |
| Tl i | 0.1189 | 0.0000 | 0.5568 | 0.0082 | 0.0143 | 0.0204 | 0.0143 | 1.13 |

| T (K) | Mean U of O | Mean U of As | Mean U of Ag | Mean U of Au | Mean U of Tl |
| --- | --- | --- | --- | --- | --- |
| 0 | 0.0026 | 0.0011 | 0.0023 | 0.0010 | 0.0015 |
| 100 | 0.0036 | 0.0021 | 0.0062 | 0.0027 | 0.0047 |
| 200 | 0.0052 | 0.0035 | 0.0118 | 0.0051 | 0.0091 |
| 300 | 0.0071 | 0.0051 | 0.0175 | 0.0075 | 0.0136 |
| 400 | 0.0090 | 0.0067 | 0.0233 | 0.0099 | 0.0181 |
| 600 | 0.0130 | 0.0100 | 0.0348 | 0.0149 | 0.0271 |
| 900 | 0.0192 | 0.0149 | 0.0522 | 0.0223 | 0.0406 |

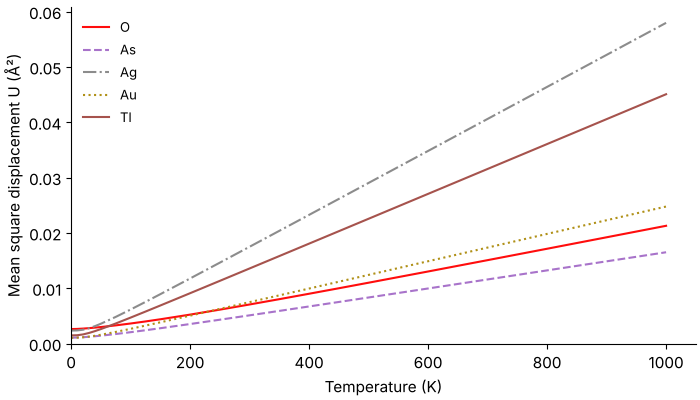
The harmonic mean square displacement along one direction in S49, averaged over directions and over each element's atoms. What remains at 0 K is zero-point motion.

#### The strongest X-ray line, worked through

For 0 2 2, d = 3.5460 Å, so 2θ = 25.09° and sin θ/λ = 0.1410 per Å. Each element's sum is over its atoms in the calculated cell of 60, and holds their phases and thermal factors.

| Element | f (electrons) | Sum, real part | Imaginary part |
| --- | --- | --- | --- |
| O | 6.62 | 2.725 | 0.000 |
| As | 28.70 | 5.983 | 0.000 |
| Ag | 41.69 | 2.871 | 0.000 |
| Au | 72.11 | 0.467 | 0.000 |
| Tl | 73.64 | 2.795 | 0.000 |

Adding f times each sum gives |F| = 549.0 electrons. The line's strength is |F|² times the number of equivalent reflections, 4, times the Lorentz and polarisation factor (1 + cos²2θ)/(sin²θ·cos θ) = 39.5. Neutrons have the same form without the factor 1 + cos²2θ.

#### Lines

From 2θ = 3.1° to 70°, 221 distinct reflections reach 1% of the strongest for X-rays or for neutrons. These are the 150 strongest. Reflections that overlap are listed apart.

| h k l | d (Å) | 2θ (°) | Equivalents | X-ray F (electrons) | X-ray strength (strongest = 100) | Neutron F (fm) | Neutron strength (strongest = 100) |
| --- | --- | --- | --- | --- | --- | --- | --- |
| 0 0 1 | 13.0468 | 6.77 | 2 | 95.9 | 22.1 | 26.9 | 21.7 |
| 1 1 0 | 7.2187 | 12.25 | 4 | 66.6 | 6.4 | 4.4 | 0.4 |
| 2 0 −1 | 7.1562 | 12.36 | 2 | 60.3 | 2.6 | 5.3 | 0.3 |
| 2 0 0 | 6.9449 | 12.74 | 2 | 75.4 | 3.8 | 6.0 | 0.3 |
| 1 1 −1 | 6.8160 | 12.98 | 4 | 69.6 | 6.3 | 5.0 | 0.4 |
| 0 0 2 | 6.5234 | 13.56 | 2 | 150.1 | 13.3 | 115.1 | 100.0 |
| 2 0 −2 | 5.7667 | 15.35 | 2 | 89.9 | 3.7 | 7.6 | 0.3 |
| 1 1 2 | 4.4824 | 19.79 | 4 | 113.3 | 7.0 | 8.9 | 0.6 |
| 0 0 3 | 4.3489 | 20.40 | 2 | 141.0 | 5.1 | 1.8 | 0.0 |
| 3 1 −1 | 4.2292 | 20.99 | 4 | 75.5 | 2.7 | 17.5 | 2.0 |
| 0 2 0 | 4.2247 | 21.01 | 2 | 279.7 | 18.8 | 9.7 | 0.3 |
| 3 1 0 | 4.0603 | 21.87 | 4 | 112.0 | 5.5 | 51.2 | 15.5 |
| 1 1 −3 | 4.0343 | 22.02 | 4 | 130.3 | 7.4 | 9.4 | 0.5 |
| 0 2 1 | 4.0192 | 22.10 | 4 | 247.0 | 26.4 | 31.6 | 5.8 |
| 3 1 −2 | 3.9868 | 22.28 | 4 | 20.7 | 0.2 | 37.7 | 8.1 |
| 4 0 −1 | 3.6601 | 24.30 | 2 | 156.4 | 4.3 | 12.0 | 0.3 |
| 2 2 −1 | 3.6380 | 24.45 | 4 | 188.0 | 12.4 | 19.5 | 1.8 |
| 2 2 0 | 3.6093 | 24.65 | 4 | 169.8 | 9.9 | 18.2 | 1.6 |
| 3 1 1 | 3.6002 | 24.71 | 4 | 278.0 | 26.5 | 28.0 | 3.7 |
| 4 0 −2 | 3.5781 | 24.86 | 2 | 157.9 | 4.2 | 21.8 | 1.1 |
| 0 2 2 | 3.5460 | 25.09 | 4 | 549.0 | 100.0 | 100.3 | 45.6 |
| 3 1 −3 | 3.4993 | 25.43 | 4 | 291.8 | 27.5 | 50.6 | 11.3 |
| 2 2 −2 | 3.4080 | 26.13 | 4 | 166.7 | 8.5 | 18.4 | 1.4 |
| 2 0 −4 | 3.4020 | 26.17 | 2 | 140.5 | 3.0 | 16.5 | 0.6 |
| 2 2 1 | 3.3386 | 26.68 | 4 | 209.8 | 12.8 | 20.5 | 1.7 |
| 4 0 −3 | 3.2735 | 27.22 | 2 | 185.8 | 4.8 | 18.5 | 0.7 |
| 0 0 4 | 3.2617 | 27.32 | 2 | 541.4 | 40.6 | 30.4 | 1.8 |
| 3 1 2 | 3.0802 | 28.96 | 4 | 464.1 | 52.7 | 83.7 | 24.2 |
| 2 2 −3 | 3.0374 | 29.38 | 4 | 192.6 | 8.8 | 20.4 | 1.4 |
| 3 1 −4 | 2.9858 | 29.90 | 4 | 507.2 | 58.8 | 81.4 | 21.5 |
| 2 2 2 | 2.9563 | 30.21 | 4 | 172.5 | 6.7 | 19.7 | 1.2 |
| 1 1 4 | 2.8022 | 31.91 | 4 | 129.3 | 3.3 | 13.7 | 0.5 |
| 5 1 −2 | 2.7557 | 32.46 | 4 | 241.8 | 11.2 | 31.4 | 2.7 |
| 5 1 −1 | 2.7549 | 32.47 | 4 | 210.5 | 8.5 | 28.2 | 2.2 |
| 4 2 −2 | 2.7304 | 32.77 | 4 | 375.9 | 26.5 | 44.5 | 5.4 |
| 4 2 0 | 2.6826 | 33.37 | 4 | 330.5 | 19.7 | 36.8 | 3.6 |
| 1 3 1 | 2.6663 | 33.58 | 4 | 133.6 | 3.2 | 15.6 | 0.6 |
| 5 1 −3 | 2.6411 | 33.91 | 4 | 121.7 | 2.6 | 14.5 | 0.5 |
| 5 1 0 | 2.6390 | 33.94 | 4 | 158.2 | 4.4 | 19.2 | 1.0 |
| 3 1 3 | 2.6226 | 34.16 | 4 | 337.1 | 19.5 | 42.2 | 4.5 |
| 0 0 5 | 2.6094 | 34.34 | 2 | 577.5 | 28.3 | 22.9 | 0.7 |
| 1 3 −2 | 2.6023 | 34.44 | 4 | 151.0 | 3.8 | 17.9 | 0.8 |
| 1 1 −5 | 2.5962 | 34.52 | 4 | 192.3 | 6.2 | 17.7 | 0.8 |
| 2 2 3 | 2.5745 | 34.82 | 4 | 234.5 | 9.0 | 26.5 | 1.7 |
| 3 1 −5 | 2.5448 | 35.24 | 4 | 150.6 | 3.6 | 21.5 | 1.1 |
| 4 2 1 | 2.5079 | 35.78 | 4 | 128.9 | 2.6 | 16.6 | 0.6 |
| 5 1 −4 | 2.4487 | 36.67 | 4 | 274.4 | 11.1 | 38.1 | 3.2 |
| 5 1 1 | 2.4458 | 36.72 | 4 | 234.0 | 8.0 | 28.6 | 1.8 |
| 6 0 −2 | 2.4426 | 36.77 | 2 | 210.0 | 3.2 | 20.2 | 0.5 |
| 3 3 −1 | 2.4400 | 36.81 | 4 | 131.5 | 2.5 | 25.8 | 1.5 |
| 6 0 −1 | 2.4166 | 37.17 | 2 | 623.8 | 27.7 | 87.6 | 8.3 |
| 3 3 0 | 2.4062 | 37.34 | 4 | 76.2 | 0.8 | 81.7 | 14.4 |
| 3 3 −2 | 2.3907 | 37.59 | 4 | 631.8 | 55.5 | 117.6 | 29.4 |
| 6 0 −3 | 2.3854 | 37.68 | 2 | 375.4 | 9.7 | 108.1 | 12.4 |
| 4 2 −4 | 2.3816 | 37.74 | 4 | 338.6 | 15.8 | 47.7 | 4.8 |
| 6 0 0 | 2.3150 | 38.87 | 2 | 375.7 | 9.1 | 134.5 | 18.1 |
| 2 2 −5 | 2.3049 | 39.05 | 4 | 178.2 | 4.1 | 19.3 | 0.7 |
| 3 3 1 | 2.2989 | 39.15 | 4 | 410.5 | 21.4 | 41.7 | 3.4 |
| 4 2 2 | 2.2894 | 39.32 | 4 | 262.9 | 8.7 | 37.9 | 2.8 |
| 3 3 −3 | 2.2720 | 39.64 | 4 | 139.6 | 2.4 | 61.8 | 7.4 |
| 1 3 3 | 2.2661 | 39.75 | 4 | 146.9 | 2.7 | 18.7 | 0.7 |
| 6 0 −4 | 2.2609 | 39.84 | 2 | 186.7 | 2.1 | 74.1 | 5.3 |
| 3 1 4 | 2.2522 | 40.00 | 4 | 140.0 | 2.4 | 21.8 | 0.9 |
| 2 2 4 | 2.2412 | 40.20 | 4 | 162.7 | 3.2 | 17.3 | 0.6 |
| 0 2 5 | 2.2200 | 40.60 | 4 | 178.2 | 3.7 | 28.2 | 1.5 |
| 3 1 −6 | 2.1904 | 41.18 | 4 | 203.3 | 4.7 | 25.1 | 1.1 |
| 1 3 −4 | 2.1766 | 41.45 | 4 | 202.9 | 4.6 | 23.7 | 1.0 |
| 0 0 6 | 2.1745 | 41.49 | 2 | 17.4 | 0.0 | 106.7 | 10.1 |
| 6 0 1 | 2.1631 | 41.72 | 2 | 278.6 | 4.3 | 0.9 | 0.0 |
| 3 3 2 | 2.1444 | 42.10 | 4 | 34.8 | 0.1 | 115.8 | 23.3 |
| 6 2 −2 | 2.1146 | 42.73 | 4 | 173.5 | 3.1 | 66.0 | 7.4 |
| 0 4 0 | 2.1123 | 42.77 | 2 | 447.1 | 10.4 | 108.8 | 10.0 |
| 3 3 −4 | 2.1118 | 42.79 | 4 | 118.0 | 1.5 | 136.1 | 31.2 |
| 6 0 −5 | 2.0977 | 43.09 | 2 | 366.5 | 6.9 | 32.3 | 0.9 |
| 6 2 −1 | 2.0977 | 43.09 | 4 | 234.4 | 5.6 | 52.5 | 4.6 |
| 6 2 −3 | 2.0772 | 43.54 | 4 | 277.6 | 7.7 | 22.2 | 0.8 |
| 4 2 3 | 2.0658 | 43.79 | 4 | 180.8 | 3.2 | 24.8 | 1.0 |
| 6 2 0 | 2.0302 | 44.60 | 4 | 295.1 | 8.3 | 25.5 | 1.0 |
| 0 4 2 | 2.0096 | 45.08 | 4 | 503.6 | 23.5 | 50.4 | 3.9 |
| 5 1 −6 | 2.0045 | 45.20 | 4 | 255.4 | 6.0 | 34.7 | 1.8 |
| 5 1 3 | 2.0017 | 45.26 | 4 | 201.0 | 3.7 | 28.4 | 1.2 |
| 6 2 −4 | 1.9934 | 45.46 | 4 | 212.3 | 4.1 | 15.7 | 0.4 |
| 6 0 2 | 1.9897 | 45.55 | 2 | 199.0 | 1.8 | 229.6 | 39.9 |
| 3 3 3 | 1.9708 | 46.01 | 4 | 503.4 | 22.4 | 54.3 | 4.4 |
| 2 2 5 | 1.9648 | 46.16 | 4 | 179.2 | 2.8 | 24.8 | 0.9 |
| 3 1 5 | 1.9588 | 46.31 | 4 | 254.6 | 5.7 | 29.6 | 1.3 |
| 4 2 −6 | 1.9408 | 46.77 | 4 | 194.5 | 3.2 | 22.4 | 0.7 |
| 3 3 −5 | 1.9372 | 46.86 | 4 | 327.6 | 9.1 | 176.1 | 44.7 |
| 1 1 −7 | 1.8822 | 48.32 | 4 | 172.7 | 2.4 | 26.8 | 1.0 |
| 0 0 7 | 1.8638 | 48.82 | 2 | 472.8 | 8.7 | 150.5 | 15.2 |
| 4 4 −2 | 1.8190 | 50.11 | 4 | 197.8 | 2.9 | 25.6 | 0.8 |
| 4 4 0 | 1.8047 | 50.53 | 4 | 194.3 | 2.7 | 30.1 | 1.2 |
| 6 2 2 | 1.8001 | 50.67 | 4 | 177.8 | 2.2 | 66.8 | 5.6 |
| 3 3 4 | 1.7984 | 50.72 | 4 | 327.7 | 7.6 | 61.9 | 4.8 |
| 3 3 −6 | 1.7665 | 51.71 | 4 | 680.9 | 31.5 | 223.1 | 60.8 |
| 1 3 −6 | 1.7636 | 51.80 | 4 | 233.8 | 3.7 | 39.7 | 1.9 |
| 6 2 −6 | 1.7496 | 52.24 | 4 | 142.0 | 1.3 | 44.2 | 2.3 |
| 4 2 −7 | 1.7469 | 52.33 | 4 | 266.5 | 4.7 | 44.7 | 2.4 |
| 2 2 6 | 1.7388 | 52.59 | 4 | 224.4 | 3.3 | 29.3 | 1.0 |
| 7 1 −6 | 1.7387 | 52.59 | 4 | 246.2 | 4.0 | 28.7 | 1.0 |
| 0 2 7 | 1.7053 | 53.71 | 4 | 416.0 | 10.8 | 63.8 | 4.7 |
| 8 2 −3 | 1.6768 | 54.70 | 4 | 257.3 | 4.0 | 39.5 | 1.7 |
| 4 2 5 | 1.6745 | 54.78 | 4 | 229.7 | 3.1 | 29.8 | 1.0 |
| 8 2 −1 | 1.6545 | 55.50 | 4 | 218.0 | 2.7 | 29.5 | 0.9 |
| 6 0 4 | 1.6539 | 55.52 | 2 | 765.7 | 16.9 | 264.9 | 38.2 |
| 0 4 5 | 1.6418 | 55.96 | 4 | 224.9 | 2.9 | 4.8 | 0.0 |
| 3 3 5 | 1.6380 | 56.10 | 4 | 219.0 | 2.7 | 2.4 | 0.0 |
| 7 3 0 | 1.6221 | 56.70 | 4 | 220.3 | 2.7 | 33.2 | 1.2 |
| 6 2 −7 | 1.6184 | 56.84 | 4 | 32.6 | 0.1 | 70.3 | 5.2 |
| 3 3 −7 | 1.6091 | 57.20 | 4 | 327.1 | 5.8 | 151.8 | 23.9 |
| 6 0 −8 | 1.5959 | 57.72 | 2 | 480.5 | 6.1 | 120.2 | 7.4 |
| 6 4 −1 | 1.5904 | 57.94 | 4 | 287.0 | 4.3 | 38.5 | 1.5 |
| 3 5 −2 | 1.5829 | 58.24 | 4 | 66.7 | 0.2 | 59.6 | 3.6 |
| 6 4 −3 | 1.5814 | 58.30 | 4 | 374.5 | 7.3 | 87.8 | 7.8 |
| 7 3 −5 | 1.5752 | 58.55 | 4 | 223.1 | 2.6 | 34.2 | 1.2 |
| 3 5 −3 | 1.5470 | 59.73 | 4 | 290.0 | 4.1 | 80.7 | 6.3 |
| 6 4 −4 | 1.5435 | 59.88 | 4 | 130.2 | 0.8 | 76.0 | 5.6 |
| 9 1 −5 | 1.5405 | 60.01 | 4 | 314.7 | 4.8 | 15.8 | 0.2 |
| 6 2 4 | 1.5401 | 60.02 | 4 | 32.6 | 0.1 | 72.7 | 5.1 |
| 0 2 8 | 1.5214 | 60.84 | 4 | 239.6 | 2.7 | 34.3 | 1.1 |
| 9 1 0 | 1.5182 | 60.98 | 4 | 415.2 | 8.1 | 135.1 | 17.2 |
| 0 4 6 | 1.5151 | 61.11 | 4 | 105.8 | 0.5 | 77.6 | 5.7 |
| 6 4 1 | 1.5113 | 61.29 | 4 | 223.4 | 2.3 | 25.9 | 0.6 |
| 3 5 2 | 1.5049 | 61.58 | 4 | 364.1 | 6.1 | 18.8 | 0.3 |
| 7 1 −8 | 1.4979 | 61.90 | 4 | 237.0 | 2.5 | 33.2 | 1.0 |
| 3 3 6 | 1.4941 | 62.07 | 4 | 367.0 | 6.1 | 191.3 | 33.6 |
| 3 5 −4 | 1.4935 | 62.10 | 4 | 351.2 | 5.5 | 125.6 | 14.5 |
| 6 4 −5 | 1.4884 | 62.33 | 4 | 19.7 | 0.0 | 57.6 | 3.0 |
| 7 3 2 | 1.4856 | 62.47 | 4 | 255.5 | 2.9 | 34.8 | 1.1 |
| 6 0 −9 | 1.4567 | 63.85 | 2 | 335.1 | 2.4 | 202.9 | 18.1 |
| 9 1 1 | 1.4562 | 63.87 | 4 | 145.6 | 0.9 | 53.6 | 2.5 |
| 0 0 9 | 1.4496 | 64.20 | 2 | 618.7 | 8.0 | 89.3 | 3.5 |
| 1 5 −5 | 1.4366 | 64.85 | 4 | 234.5 | 2.2 | 32.3 | 0.9 |
| 4 2 −9 | 1.4324 | 65.06 | 4 | 316.0 | 4.1 | 39.6 | 1.3 |
| 6 4 −6 | 1.4217 | 65.61 | 4 | 229.3 | 2.1 | 77.8 | 5.1 |
| 6 2 5 | 1.4203 | 65.69 | 4 | 230.2 | 2.1 | 51.9 | 2.3 |
| 9 1 −7 | 1.4161 | 65.91 | 4 | 142.4 | 0.8 | 56.5 | 2.7 |
| 5 5 −4 | 1.4101 | 66.23 | 4 | 287.0 | 3.2 | 50.5 | 2.1 |
| 9 3 −3 | 1.4097 | 66.24 | 4 | 491.7 | 9.4 | 198.0 | 32.8 |
| 0 6 0 | 1.4082 | 66.32 | 2 | 768.9 | 11.5 | 293.9 | 36.0 |
| 9 3 −2 | 1.4062 | 66.43 | 4 | 514.9 | 10.3 | 211.5 | 37.3 |
| 2 2 8 | 1.4011 | 66.70 | 4 | 269.5 | 2.8 | 39.2 | 1.3 |
| 0 4 7 | 1.3976 | 66.89 | 4 | 482.6 | 8.9 | 126.6 | 13.2 |
| 9 3 −4 | 1.3969 | 66.93 | 4 | 64.3 | 0.2 | 101.3 | 8.5 |
| 9 3 −1 | 1.3869 | 67.48 | 4 | 26.6 | 0.0 | 68.8 | 3.9 |
| 4 2 7 | 1.3789 | 67.92 | 4 | 255.8 | 2.4 | 38.6 | 1.2 |
| 6 2 −9 | 1.3771 | 68.02 | 4 | 303.3 | 3.4 | 123.7 | 12.3 |
| 0 6 2 | 1.3765 | 68.06 | 4 | 82.8 | 0.3 | 94.4 | 7.2 |
| 9 3 −5 | 1.3691 | 68.47 | 4 | 122.9 | 0.6 | 63.4 | 3.2 |
| 3 3 7 | 1.3673 | 68.58 | 4 | 297.4 | 3.2 | 143.1 | 16.3 |

### Limits

As a test, six supercells were drawn from the harmonic phonons' own distribution of displacements, with zero-point motion. This is the rms force that the harmonic constants miss in them, as a share of the whole, at the first of 100, 300 and 600 K where it passes 40%. The test's supercell is smaller than the phonons', and has harmonic constants of its own. A large share need not shift an element's mean frequency much.

| T (K) | All atoms of S49 | O | As | Ag | Au | Tl |
| --- | --- | --- | --- | --- | --- | --- |
| 300 | 19% | 18% | 19% | 43% | 23% | 33% |

Texture, absorption, anomalous scattering and diffuse scattering are left out. With the force constants interpolated between the supercell's own wave vectors, S49 has imaginary modes down to 0.33i THz, which are left out of any sum that meets them. At q = (0, 0, 1/5) in the conventional cell's reciprocal axes, interpolation gives 0.33i THz, and a supercell that holds that wave vector gives 0.14 THz. So that mode is an artefact of the interpolation. False softness tends to overstate the atoms' thermal motion, and makes other values that hang on the lowest modes less sure. For Ag in S49 43% of the rms force isn't harmonic at 300 K, so that element's motion is rough from there. No separate long-range electric term is added to the phonons, so the splitting of longitudinal from transverse optical modes is missing at Γ and rough near it.

## Local structure and the atoms' vibrations of polymorph S49

The phonons here are calculated in the learned interatomic potential that was used for the structure search.

Total scattering and X-ray absorption fine structure see distances between atoms, blurred by vibration. Neighbours tend to move together, so the blur is less than their separate motions would give. For two atoms joined by the unit vector d, the mean square relative displacement is σ² = d·U₁·d + d·U₂·d − 2⟨(d·u₁)(d·u₂)⟩, where U is an atom's own mean square displacement and the last term is summed over all the phonons with their phases.

### Polymorph S49

The phonons are the learned potential's, from a supercell of 3000 atoms and a mesh of 8×8×4 wave vectors. Distances are those of its static structure, with no thermal expansion.

#### Near contacts

Each row is a set of contacts that symmetry makes equal, in the first shell of its two elements. Two elements are listed if their shortest distance is within 1.25 times the larger of their nearest-neighbour distances. A shell ends at the widest gap in their distances that begins within 1.35 times the shortest. σ² is in Å². The last column is the share of the two atoms' separate motion at 300 K that their moving together removes.

| Pair | Length (Å) | In the primitive cell | σ² at 20 K | σ² at 100 K | σ² at 200 K | σ² at 300 K | σ² at 450 K | σ² at 600 K | Correlation |
| --- | --- | --- | --- | --- | --- | --- | --- | --- | --- |
| As–O | 1.795 | 4 | 0.0020 | 0.0020 | 0.0021 | 0.0023 | 0.0028 | 0.0034 | 77% |
| As–O | 1.797 | 4 | 0.0020 | 0.0020 | 0.0021 | 0.0024 | 0.0028 | 0.0034 | 77% |
| As–O | 1.799 | 4 | 0.0020 | 0.0020 | 0.0021 | 0.0024 | 0.0028 | 0.0034 | 77% |
| As–O | 1.809 | 4 | 0.0021 | 0.0021 | 0.0022 | 0.0024 | 0.0030 | 0.0036 | 75% |
| As–O | 1.809 | 4 | 0.0020 | 0.0021 | 0.0022 | 0.0024 | 0.0030 | 0.0036 | 77% |
| As–O | 1.816 | 4 | 0.0021 | 0.0021 | 0.0023 | 0.0025 | 0.0031 | 0.0038 | 75% |
| As–O | 1.818 | 4 | 0.0021 | 0.0022 | 0.0023 | 0.0026 | 0.0032 | 0.0039 | 76% |
| As–O | 1.819 | 4 | 0.0021 | 0.0022 | 0.0023 | 0.0026 | 0.0032 | 0.0039 | 76% |
| As–O | 1.820 | 4 | 0.0021 | 0.0021 | 0.0023 | 0.0025 | 0.0031 | 0.0038 | 74% |
| As–O | 1.823 | 4 | 0.0022 | 0.0022 | 0.0023 | 0.0026 | 0.0032 | 0.0039 | 75% |
| As–O | 1.825 | 4 | 0.0021 | 0.0022 | 0.0023 | 0.0026 | 0.0032 | 0.0039 | 75% |
| As–O | 1.825 | 4 | 0.0021 | 0.0022 | 0.0023 | 0.0026 | 0.0032 | 0.0039 | 74% |
| As–O | 1.827 | 4 | 0.0022 | 0.0022 | 0.0023 | 0.0026 | 0.0032 | 0.0039 | 73% |
| As–O | 1.832 | 4 | 0.0021 | 0.0021 | 0.0023 | 0.0026 | 0.0032 | 0.0040 | 72% |
| As–O | 1.841 | 4 | 0.0023 | 0.0023 | 0.0025 | 0.0028 | 0.0035 | 0.0044 | 72% |
| As–O | 1.846 | 4 | 0.0022 | 0.0022 | 0.0024 | 0.0028 | 0.0034 | 0.0042 | 72% |
| As–O | 1.857 | 4 | 0.0022 | 0.0023 | 0.0025 | 0.0029 | 0.0037 | 0.0045 | 71% |
| As–O | 1.884 | 4 | 0.0024 | 0.0025 | 0.0028 | 0.0032 | 0.0041 | 0.0051 | 69% |
| Ag–O | 2.326 | 2 | 0.0032 | 0.0041 | 0.0061 | 0.0082 | 0.0117 | 0.0152 | 52% |
| Ag–O | 2.348 | 4 | 0.0035 | 0.0048 | 0.0072 | 0.0099 | 0.0142 | 0.0186 | 46% |
| Ag–O | 2.497 | 4 | 0.0041 | 0.0068 | 0.0112 | 0.0160 | 0.0233 | 0.0307 | 28% |
| Ag–O | 2.613 | 2 | 0.0055 | 0.0080 | 0.0129 | 0.0184 | 0.0268 | 0.0354 | 21% |
| Ag–O | 2.763 | 2 | 0.0055 | 0.0118 | 0.0213 | 0.0310 | 0.0458 | 0.0607 | 13% |
| Ag–O | 2.785 | 4 | 0.0049 | 0.0093 | 0.0164 | 0.0237 | 0.0348 | 0.0461 | 16% |
| Au–O | 2.004 | 2 | 0.0018 | 0.0018 | 0.0020 | 0.0023 | 0.0029 | 0.0036 | 81% |
| Au–O | 2.010 | 4 | 0.0018 | 0.0019 | 0.0021 | 0.0024 | 0.0030 | 0.0036 | 81% |
| Au–O | 2.013 | 2 | 0.0018 | 0.0019 | 0.0021 | 0.0024 | 0.0030 | 0.0037 | 80% |
| Tl–O | 2.377 | 2 | 0.0027 | 0.0035 | 0.0050 | 0.0067 | 0.0094 | 0.0122 | 54% |
| Tl–O | 2.393 | 4 | 0.0028 | 0.0037 | 0.0055 | 0.0074 | 0.0105 | 0.0137 | 54% |
| Tl–O | 2.434 | 4 | 0.0031 | 0.0047 | 0.0074 | 0.0103 | 0.0149 | 0.0195 | 45% |
| Tl–O | 2.649 | 2 | 0.0040 | 0.0074 | 0.0127 | 0.0182 | 0.0266 | 0.0351 | 25% |
| Tl–Ag | 2.887 | 2 | 0.0024 | 0.0042 | 0.0075 | 0.0110 | 0.0164 | 0.0217 | 43% |
| Tl–Ag | 2.998 | 2 | 0.0031 | 0.0068 | 0.0127 | 0.0188 | 0.0281 | 0.0374 | 35% |

Where a shell is narrow, a measurement sees its thermal σ² and the static variance of its lengths added together. By kind, and split at any gap of over 0.2 Å, these are:

| Pair | Contacts in the primitive cell | Mean length (Å) | Static variance (Å²) | Thermal σ² at 20 K (Å²) | At 300 K | Range of lengths (Å) | Range of σ² at 300 K |
| --- | --- | --- | --- | --- | --- | --- | --- |
| As–O | 72 | 1.825 | 0.0005 | 0.0021 | 0.0026 | 1.795 to 1.884 | 0.0023 to 0.0032 |
| Ag–O | 18 | 2.551 | 0.0330 | 0.0044 | 0.0174 | 2.326 to 2.785 | 0.0082 to 0.0310 |
| Au–O | 8 | 2.009 | 0.0000 | 0.0018 | 0.0024 | 2.004 to 2.013 | 0.0023 to 0.0024 |
| Tl–O from 2.38 Å | 10 | 2.406 | 0.0005 | 0.0029 | 0.0084 | 2.377 to 2.434 | 0.0067 to 0.0103 |
| Tl–O from 2.65 Å | 2 | 2.649 | 0.0000 | 0.0040 | 0.0182 | 2.649 to 2.649 | 0.0182 to 0.0182 |
| Tl–Ag | 4 | 2.942 | 0.0031 | 0.0027 | 0.0149 | 2.887 to 2.998 | 0.0110 to 0.0188 |

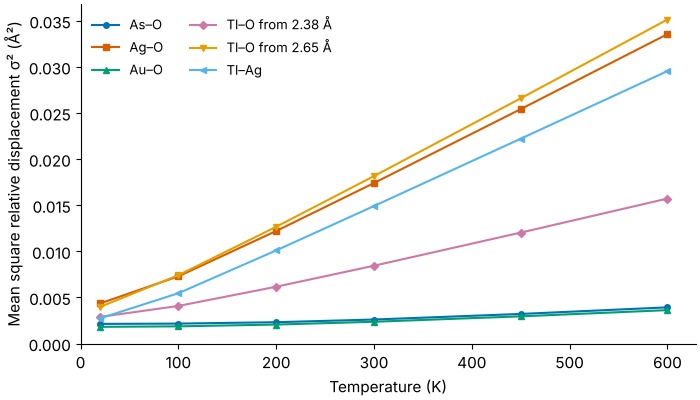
The mean σ² of each kind of near contact in S49. A stiff bond has a small value that rises slowly.

#### Pair distribution

Every pair within 13.5 Å adds a Gaussian of variance σ² at its distance. With ρᵢⱼ(r) the pairs of two elements per Å and per atom, each counted from both of its atoms, ρ the atoms per Å³ and w an element's weight, G(r) = Σ wᵢ·wⱼ·ρᵢⱼ(r)/(⟨w⟩²·r) − 4πr·ρ. Here ρ = 1/13.181. For X-rays w is taken as the atomic number, and for neutrons it is the natural element's scattering length in pymatgen's table. At 300 K, in 1/Å²:

| r (Å) | X-rays | neutrons |
| --- | --- | --- |
| 1.20 | −1.14 | −1.14 |
| 1.30 | −1.24 | −1.24 |
| 1.40 | −1.33 | −1.33 |
| 1.50 | −1.43 | −1.43 |
| 1.60 | −1.52 | −1.52 |
| 1.70 | −1.32 | −0.92 |
| 1.80 | 2.03 | 6.98 |
| 1.90 | −0.30 | 1.59 |
| 2.00 | −0.80 | −0.61 |
| 2.10 | −1.80 | −1.78 |
| 2.20 | −1.95 | −1.82 |
| 2.30 | −1.49 | −0.35 |
| 2.40 | −1.28 | −0.06 |
| 2.50 | −1.63 | −0.25 |
| 2.60 | −1.61 | 2.25 |
| 2.70 | −0.63 | 2.42 |
| 2.80 | 0.67 | 0.65 |
| 2.90 | 0.68 | −1.37 |
| 3.00 | 0.76 | −1.68 |
| 3.10 | −0.05 | −1.14 |
| 3.20 | −0.37 | −0.59 |
| 3.30 | 0.77 | −0.06 |
| 3.40 | 3.49 | 1.67 |
| 3.50 | 1.88 | 2.26 |
| 3.60 | 0.26 | 1.15 |
| 3.70 | 0.51 | −0.42 |
| 3.80 | 0.28 | −1.52 |
| 3.90 | −0.33 | −1.83 |
| 4.00 | −1.30 | −1.96 |
| 4.10 | −1.53 | −1.34 |
| 4.20 | −0.16 | 0.95 |
| 4.30 | 0.21 | 0.09 |
| 4.40 | 0.82 | −0.68 |
| 4.50 | 1.51 | 0.21 |
| 4.60 | 1.02 | 1.29 |
| 4.70 | 0.53 | 2.21 |
| 4.80 | 1.17 | 3.62 |
| 4.90 | 0.11 | 1.37 |
| 5.00 | −0.57 | −1.21 |
| 5.10 | −0.01 | −1.12 |
| 5.20 | −0.21 | −0.84 |
| 5.30 | −0.47 | −1.22 |
| 5.40 | −0.69 | −2.06 |
| 5.50 | −1.08 | −2.18 |
| 5.60 | −0.88 | −1.08 |
| 5.70 | −0.32 | 0.36 |
| 5.80 | 0.53 | 1.02 |
| 5.90 | 1.15 | 1.44 |
| 6.00 | 0.77 | 0.87 |
| 6.10 | 0.12 | −0.41 |
| 6.20 | 0.01 | −0.06 |
| 6.30 | −0.24 | 0.68 |
| 6.40 | −0.48 | 0.38 |
| 6.50 | −0.87 | −1.25 |
| 6.60 | −1.43 | −2.11 |
| 6.70 | −1.87 | −1.78 |
| 6.80 | −1.82 | −1.51 |
| 6.90 | −1.22 | −0.96 |
| 7.00 | −0.60 | 0.82 |
| 7.10 | 0.06 | 2.20 |
| 7.20 | 0.56 | 1.59 |
| 7.30 | 1.19 | 1.63 |
| 7.40 | 1.64 | 1.28 |
| 7.50 | 1.45 | 0.27 |
| 7.60 | 1.84 | 0.45 |
| 7.70 | 1.54 | 0.55 |
| 7.80 | 0.84 | −0.38 |
| 7.90 | 0.00 | −1.45 |
| 8.00 | −0.92 | −1.47 |

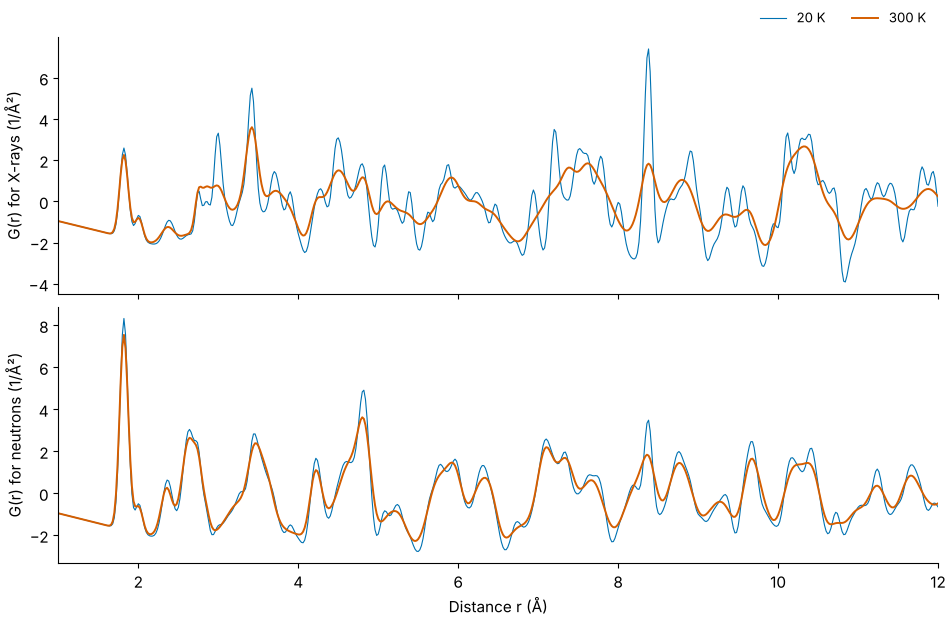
The reduced pair distribution function of S49 at 20 and 300 K, weighted for X-rays and for neutrons. The peaks' widths come from harmonic vibration alone, with no instrument's blur.

#### Kinetic energies and isotopes

An atom's kinetic energy K is half of its share of every mode's energy, and its mean force constant is its mass times its mean square angular frequency. K exceeds the classical 3kT/2 by an amount that, when hot, goes as the force constant over the mass, so among one element's sites the stiffest draws the heavy isotopes most. Modes too soft to count elsewhere are given their classical energy here. For a nominal isotope one unit heavier than the element's mean mass m, whether or not it has one, ln β = (K/kT − 3/2)/(m + 1), to first order in the mass. For the first site below at 300 K that is (59.272/25.852 − 1.5)/(16.00 + 1) = 46.63×10⁻³. Between two phases at equilibrium the difference of their 1000 ln β is the vibrational part of the fractionation, per thousand. In the heaviest elements the nucleus's size matters more.

| Element | Atoms | Nearest neighbour (Å) | K at 20 K (meV) | K at 300 K | K at 600 K | Force constant (N/m) | 1000 ln β at 300 K | At 600 K |
| --- | --- | --- | --- | --- | --- | --- | --- | --- |
| O | 4 | 1.809 | 49.023 | 59.272 | 88.917 | 300 | 46.63 | 12.93 |
| O | 2 | 1.825 | 49.136 | 59.259 | 88.911 | 300 | 46.61 | 12.92 |
| O | 4 | 1.797 | 48.753 | 59.095 | 88.811 | 297 | 46.23 | 12.81 |
| O | 4 | 1.832 | 51.770 | 61.026 | 89.957 | 328 | 50.63 | 14.11 |
| O | 4 | 1.816 | 48.829 | 59.025 | 88.751 | 295 | 46.07 | 12.74 |
| O | 2 | 1.857 | 51.475 | 61.056 | 90.025 | 331 | 50.69 | 14.19 |
| O | 4 | 1.823 | 47.786 | 58.319 | 88.341 | 284 | 44.47 | 12.27 |
| O | 2 | 1.809 | 50.241 | 60.127 | 89.427 | 314 | 48.58 | 13.51 |
| O | 4 | 1.795 | 49.270 | 59.528 | 89.078 | 305 | 47.22 | 13.11 |
| O | 2 | 1.846 | 52.340 | 61.687 | 90.404 | 341 | 52.13 | 14.62 |
| O | 2 | 1.819 | 47.922 | 58.378 | 88.360 | 285 | 44.60 | 12.29 |
| O | 2 | 1.818 | 47.943 | 58.421 | 88.386 | 285 | 44.70 | 12.32 |
| As | 4 | 1.797 | 30.596 | 48.295 | 82.661 | 623 | 4.85 | 1.30 |
| As | 4 | 1.795 | 30.587 | 48.379 | 82.711 | 629 | 4.89 | 1.31 |
| As | 4 | 1.799 | 30.215 | 48.213 | 82.620 | 618 | 4.81 | 1.29 |
| Ag | 2 | 2.326 | 8.417 | 39.495 | 77.919 | 62 | 0.25 | 0.06 |
| Ag | 2 | 2.497 | 6.050 | 39.118 | 77.728 | 29 | 0.12 | 0.03 |
| Au | 2 | 2.010 | 10.323 | 40.154 | 78.273 | 228 | 0.27 | 0.07 |
| Au | 2 | 2.004 | 10.172 | 40.116 | 78.253 | 222 | 0.26 | 0.07 |
| Tl | 2 | 2.377 | 6.665 | 39.245 | 77.793 | 77 | 0.09 | 0.02 |
| Tl | 2 | 2.393 | 6.260 | 39.184 | 77.762 | 67 | 0.08 | 0.02 |

### Limits

As a test, six supercells were drawn from the harmonic phonons' own distribution of displacements, with zero-point motion. This is the rms force that the harmonic constants miss in them, as a share of the whole, at the first of 100, 300 and 600 K where it passes 40%. The test's supercell is smaller than the phonons', and has harmonic constants of its own. A large share need not shift an element's mean frequency much.

| T (K) | All atoms of S49 | O | As | Ag | Au | Tl |
| --- | --- | --- | --- | --- | --- | --- |
| 300 | 19% | 18% | 19% | 43% | 23% | 33% |

The motion is harmonic, so the peaks are symmetric. These values have no error bar of their own. With the force constants interpolated between the supercell's own wave vectors, S49 has imaginary modes down to 0.33i THz, which are left out of any sum that meets them. At q = (0, 0, 1/5) in the conventional cell's reciprocal axes, interpolation gives 0.33i THz, and a supercell that holds that wave vector gives 0.14 THz. So that mode is an artefact of the interpolation. False softness tends to overstate the atoms' thermal motion, and makes other values that hang on the lowest modes less sure. For Ag in S49 43% of the rms force isn't harmonic at 300 K, so that element's motion is rough from there. No separate long-range electric term is added to the phonons, so the splitting of longitudinal from transverse optical modes is missing at Γ and rough near it.

## Optical properties of TlAgAs3AuO9 in polymorph S49

It is one ordered structure, in space group C2/m.

#### Set-up

The cell has 60 atoms, and these vectors in Å, which fix the axes x, y and z and all fractional coordinates: a₁ = (7.3029, -4.2113, -0.0144); a₂ = (7.3029, 4.2113, -0.0144); a₃ = (-4.4267, 0.0000, 13.0076). The ground state is that of r²SCAN+rVV10 in VASP, at 600 eV on a 3×3×2 mesh, with 608 valence electrons.

```
       N       E                     dE             d eps       ncg     rms          rms(c)
DAV:   1    -0.926597843645E+03   -0.92660E+03   -0.13948E+01  8536   0.192E+01    0.669E+00
DAV:   2    -0.926595725645E+03    0.21180E-02   -0.15757E+00  9440   0.851E+00    0.516E+00
DAV:   3    -0.926597588577E+03   -0.18629E-02   -0.37044E-01  9896   0.472E+00    0.162E+00
DAV:   4    -0.926588474235E+03    0.91143E-02   -0.10128E-01  8664   0.268E+00    0.264E-01
DAV:   5    -0.926592194226E+03   -0.37200E-02   -0.40451E-02  9600   0.110E+00    0.120E-01
DAV:   6    -0.926592693335E+03   -0.49911E-03   -0.65487E-03  7584   0.753E-01    0.624E-02
DAV:   7    -0.926593125965E+03   -0.43263E-03   -0.43823E-03  8752   0.316E-01    0.376E-02
DAV:   8    -0.926593310749E+03   -0.18478E-03   -0.19400E-03  6808   0.176E-01    0.244E-02
DAV:   9    -0.926593316221E+03   -0.54721E-05   -0.24104E-04  4632   0.209E-01    0.117E-02
DAV:  10    -0.926593349594E+03   -0.33373E-04   -0.34722E-04  5080   0.634E-02    0.105E-02
DAV:  11    -0.926593355613E+03   -0.60192E-05   -0.58183E-05  4704   0.411E-02
   1 F= -.92659336E+03 E0= -.92659336E+03  d E =-.413339E-32
```

Its density was then held while many empty bands were found on other meshes. ε₂ is the sum of the squared dipoles of all the vertical transitions at each energy, broadened by Gaussians of 0.1 eV, since tetrahedra need too much memory in so large a cell. This treats electrons and holes as independent, so it has no excitons, no local fields and no transitions that need a phonon. These are the optical run's main settings.

```
ENCUT = 600
NBANDS = 532
ISMEAR = 0
SIGMA = 0.1
METAGGA = R2SCAN
LUSE_VDW = True
BPARAM = 11.95
CPARAM = 0.0093
ICHARG = 11
LOPTICS = True
OMEGAMAX = 120
NEDOS = 12001
CSHIFT = 1e-06
```

#### Convergence

Both meshes are moved off Γ by half a step, along each axis that has more than one point. A point that lies right on a light band's edge gives that edge too much weight. Here the edge isn't at Γ, so the mesh whose least direct gap is nearer the true one may overshoot, and the other fall short.

On the 2×2×1 mesh VASP's real part begins with the static tensor:

```
  frequency dependent      REAL DIELECTRIC FUNCTION (independent particle, no local field effects) density-density
     E(ev)        X           Y           Z
    0.000000    5.372255    4.433529    4.548949
```

On the 3×3×2 mesh VASP's real part begins with the static tensor:

```
  frequency dependent      REAL DIELECTRIC FUNCTION (independent particle, no local field effects) density-density
     E(ev)        X           Y           Z
    0.000000    5.408272    4.445837    4.647712
```

| Mesh | Distinct points | Bands | Complete to (eV) | Least direct gap (eV) | ε₁(0) along x | Along y | Along z | Mean |
| --- | --- | --- | --- | --- | --- | --- | --- | --- |
| 2×2×1 | 2 | 536 | 24.25 | 1.784 | 5.370 | 4.433 | 4.549 | 4.784 |
| 3×3×2 | 6 | 544 | 24.75 | 1.631 | 5.408 | 4.446 | 4.647 | 4.834 |

A run is complete up to its top band's lowest level, measured from the valence top. VASP rounds the number of bands up to suit its processors, so two meshes can have unlike numbers. The finer mesh is the one used from here on. As a check, the static limit was also summed directly from the dipoles at the mesh's points, as ε = 1 + (8π e²/V) Σ w r²/ΔE, where r² is the squared dipole as a mean over x, y and z, with e² = 14.400 eV Å, V = 799.55 Å³ and w each point's weight with its spins. That gives 4.833, against 4.834 from VASP. Up to 22 eV, where both runs are complete, this sum is 4.657 on the coarser mesh and 4.698 on the finer. The table shows how this sum and the oscillator strengths build up with the transitions' energy.

| Up to (eV) | ε₁(0) so far | Electrons' worth of strength |
| --- | --- | --- |
| 2 | 1.020 | 0.04 |
| 3 | 1.311 | 1.12 |
| 4 | 1.628 | 3.50 |
| 5 | 2.107 | 9.12 |
| 6 | 2.546 | 16.81 |
| 7 | 2.929 | 26.15 |
| 8 | 3.178 | 34.16 |
| 9 | 3.358 | 41.69 |
| 10 | 3.552 | 51.90 |
| 12 | 3.968 | 81.17 |
| 14 | 4.247 | 108.14 |
| 16 | 4.405 | 128.51 |
| 18 | 4.530 | 149.40 |
| 20 | 4.623 | 168.90 |
| 22 | 4.698 | 187.80 |
| 24 | 4.749 | 203.62 |
| 26 | 4.783 | 215.75 |
| 28 | 4.801 | 223.22 |
| 30 | 4.810 | 227.53 |
| all | 4.833 | 250.61 |

A complete set of bands would give about the cell's 608 electrons, so 357 are missing, all in transitions above 24.75 eV. One electron's strength at the energy ΔE adds (4π e² ħ²/mV)/ΔE² = 1.72 eV²/ΔE² to the static permittivity. So the permittivity here is too low, by at most 357 × 1.72/24.75² = 1.01, and by less as far as those transitions lie higher.

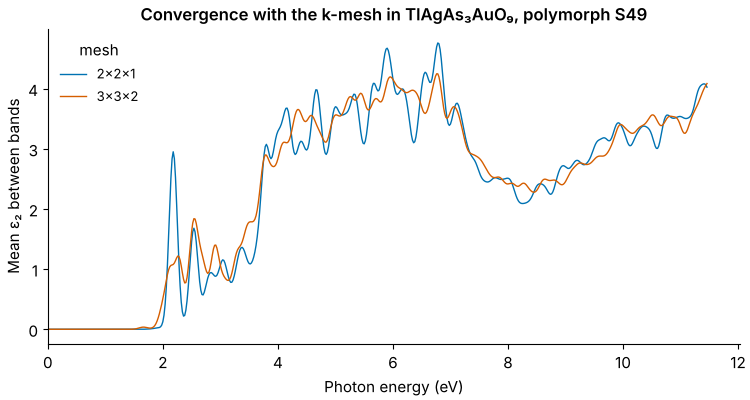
The mean ε₂ of transitions between bands on each k-mesh, as calculated, with no shift and no further smoothing.

#### The gap

The band edges were sought on the finer mesh and in a further run at the held density, at Γ and at the band edges' own points. These are VASP's levels in eV round the gap, where the edges and the least direct gap lie.

```
 k-point     2 :       0.5000    0.1667    0.2500
  band No.  band energies     occupation
    303       2.9917      2.00000
    304       3.4139      2.00000
    305       5.5156      0.00000
    306       5.7925      0.00000
 k-point     3 :       0.0000    0.0000    0.5000
  band No.  band energies     occupation
    303       3.1455      2.00000
    304       3.3470      2.00000
    305       4.8191      0.00000
    306       4.8939      0.00000
```

So r²SCAN+rVV10 has the valence top at (0.5, 0.167, 0.25) and the conduction bottom at (0, 0, 0.5), and its gap is 4.8191 − 3.4139 = 1.405 eV. The least direct gap is 1.472 eV, at (0, 0, 0.5).

A semilocal functional tends to make gaps too narrow, so the levels were calculated again in the hybrid HSE06. A gap needs fewer k-points than a spectrum does. It was run at 500 eV on a 2×2×2 mesh, with the band edges' own points added at no weight where the mesh lacks them. r²SCAN was run first with the same settings and no rVV10, to give the starting orbitals and a gap to compare with.

```
 k-point     2 :       0.5000    0.0000    0.0000
  band No.  band energies     occupation
    303       2.9722      2.00000
    304       3.4495      2.00000
    305       5.6179      0.00000
    306       5.7583      0.00000
 k-point     4 :       0.0000    0.0000    0.5000
  band No.  band energies     occupation
    303       3.1657      2.00000
    304       3.3730      2.00000
    305       4.8604      0.00000
    306       4.9544      0.00000
```

Its gap is 4.8604 − 3.4495 = 1.411 eV, and its least direct gap among these few points 1.487 eV. The hybrid then took these settings and cycles.

```
ENCUT = 500
NBANDS = 330
GGA = PE
LHFCALC = True
HFSCREEN = 0.20787
PRECFOCK = Fast
```

```
       N       E                     dE             d eps       ncg     rms          rms(c)
DAV:   1    -0.388998072237E+03   -0.38900E+03   -0.17586E+01  6540   0.211E+01    0.127E+01
DAV:   2    -0.389220339876E+03   -0.22227E+00   -0.17488E+00  6975   0.665E+00    0.926E+00
DAV:   3    -0.389211248980E+03    0.90909E-02   -0.17615E-01  8115   0.191E+00    0.683E+00
DAV:   4    -0.389198840127E+03    0.12409E-01   -0.24058E-02  6735   0.733E-01    0.500E+00
DAV:   5    -0.389190942090E+03    0.78980E-02   -0.25826E-03  3180   0.332E-01    0.368E+00
DAV:   6    -0.389186529313E+03    0.44128E-02   -0.29095E-03  3480   0.260E-01    0.277E+00
DAV:   7    -0.389184144962E+03    0.23844E-02   -0.16274E-03  3000   0.251E-01    0.204E+00
DAV:   8    -0.389182844859E+03    0.13001E-02   -0.14007E-03  2940   0.235E-01    0.157E+00
DAV:   9    -0.389182177354E+03    0.66751E-03   -0.12948E-03  2925   0.224E-01    0.114E+00
DAV:  10    -0.389181840376E+03    0.33698E-03   -0.10379E-03  2895   0.213E-01
   1 F= -.38918184E+03 E0= -.38918184E+03  d E =-.483418E-40
```

These are its levels at every point that was run.

```
 k-point     1 :       0.0000    0.0000    0.0000
  band No.  band energies     occupation
    303       2.5772      2.00000
    304       2.8477      2.00000
    305       5.1004      0.00000
    306       5.8379      0.00000
 k-point     2 :       0.5000    0.0000    0.0000
  band No.  band energies     occupation
    303       2.3859      2.00000
    304       2.9524      2.00000
    305       5.8956      0.00000
    306       6.0451      0.00000
 k-point     3 :       0.5000    0.5000    0.0000
  band No.  band energies     occupation
    303       2.6705      2.00000
    304       2.9097      2.00000
    305       5.8429      0.00000
    306       6.2728      0.00000
 k-point     4 :       0.0000    0.0000    0.5000
  band No.  band energies     occupation
    303       2.5799      2.00000
    304       2.8747      2.00000
    305       5.1563      0.00000
    306       5.2301      0.00000
 k-point     5 :       0.5000    0.0000    0.5000
  band No.  band energies     occupation
    303       2.4345      2.00000
    304       2.9475      2.00000
    305       5.9320      0.00000
    306       5.9409      0.00000
 k-point     6 :       0.5000    0.5000    0.5000
  band No.  band energies     occupation
    303       2.5351      2.00000
    304       2.8936      2.00000
    305       5.8747      0.00000
    306       6.3358      0.00000
 k-point     7 :       0.3333    0.0000    0.5000
  band No.  band energies     occupation
    303       2.4630      2.00000
    304       2.9331      2.00000
    305       5.5786      0.00000
    306       5.7781      0.00000
```

The valence top lies at (0.5, 0, 0) and the conduction bottom at Γ, so the gap is 5.1004 − 2.9524 = 2.148 eV. Among these points the least direct gap is 2.253 eV, at Γ. At the same settings the hybrid thus changes the gap by +0.737 eV. Those settings, with no rVV10, a lower cutoff and fewer points, take the gap from r²SCAN+rVV10's 1.405 to 1.411 eV, which no error bar here covers. Against the gap of the spectrum's own bands, HSE06's lies 2.1480 − 1.4052 = 0.7428 eV higher. Moving all their empty levels up by that puts their least direct gap at 1.472 + 0.743 = 2.21 eV.

For an error bar both were run again on a 2×2×1 mesh. First r²SCAN, then HSE06:

```
 k-point     2 :       0.5000    0.0000    0.0000
  band No.  band energies     occupation
    303       2.9762      2.00000
    304       3.4535      2.00000
    305       5.6165      0.00000
    306       5.7561      0.00000
 k-point     5 :       0.0000    0.0000    0.5000
  band No.  band energies     occupation
    303       3.1703      2.00000
    304       3.3767      2.00000
    305       4.8609      0.00000
    306       4.9522      0.00000
```

```
 k-point     2 :       0.5000    0.0000    0.0000
  band No.  band energies     occupation
    303       2.3898      2.00000
    304       2.9570      2.00000
    305       5.8947      0.00000
    306       6.0435      0.00000
 k-point     1 :       0.0000    0.0000    0.0000
  band No.  band energies     occupation
    303       2.5819      2.00000
    304       2.8526      2.00000
    305       5.0995      0.00000
    306       5.8372      0.00000
```

Here the gaps are 4.8609 − 3.4535 = 1.407 eV and 5.0995 − 2.9570 = 2.143 eV, so the hybrid's change is +0.735 eV. HSE06's gaps on the two meshes differ by |2.1480 − 2.1425| = 0.0055 eV.

Heavy atoms' orbitals make up part of the band edges, so r²SCAN was also run with spinors and spin–orbit coupling, self-consistently on a 2×2×1 mesh with the band edges' own points added. Without the coupling it gave edges that are already printed above. These are the edges with it, where each level holds one electron.

```
 k-point     2 :       0.5000    0.0000    0.0000
  band No.  band energies     occupation
    605       3.0826      1.00000
    606       3.0826      1.00000
    607       3.5320      1.00000
    608       3.5320      1.00000
    609       5.5631      0.00000
    610       5.5631      0.00000
    611       5.6982      0.00000
    612       5.6982      0.00000
 k-point     1 :       0.0000    0.0000    0.0000
  band No.  band energies     occupation
    605       3.2611      1.00000
    606       3.2611      1.00000
    607       3.4313      1.00000
    608       3.4313      1.00000
    609       4.8384      0.00000
    610       4.8384      0.00000
    611       5.4141      0.00000
    612       5.4141      0.00000
```

The gap goes from 4.8609 − 3.4535 = 1.407 eV to 4.8384 − 3.5320 = 1.306 eV, a change of -0.101 eV. Added to HSE06's gap, that gives 2.05 eV. The spectrum below leaves the coupling out.

#### Which transitions are allowed

A transition's oscillator strength along an axis is f = ΔE |r|² / (ħ²/2m), with r the dipole between its two states, read from VASP's file WAVEDER. It is added up over degenerate levels, for one spin. ħ²/2m is 3.810 eV Å². Here and below, physical constants are CODATA's. V1 is the highest filled band and C1 the lowest empty one. Here a transition counts as allowed if f reaches 0.05 along some axis, as forbidden if it stays under 0.001, and as weak in between. These are the lowest at the points of the further run, among those from at most the 11 highest filled bands to at most the 7 lowest empty ones, with r²SCAN+rVV10's own energies.

At (-0.167, 0.167, 0.25):

| ΔE (eV) | From | To | r² along x, y, z (Å²) | f along x | f along y | f along z | Kind |
| --- | --- | --- | --- | --- | --- | --- | --- |
| 1.631 | V1 (Au d 58%, O p 16% and Ag d 12%) | C1 (Tl p 33%, O p 24% and Ag s 14%) | 0.0287, 0.0012, 0.0001 | 0.0123 | 0.0005 | 0.0000 | weak |
| 1.995 | V2 (Au d 48%, Ag d 21% and O p 18%) | C1 (Tl p 33%, O p 24% and Ag s 14%) | 0.4209, 0.0040, 0.0321 | 0.2204 | 0.0021 | 0.0168 | allowed |
| 2.010 | V1 (Au d 58%, O p 16% and Ag d 12%) | C2 (O p 28%, As s 19%, O s 17% and Au d 11%) | 0.0017, 0.0003, 0.0008 | 0.0009 | 0.0001 | 0.0004 | forbidden |
| 2.116 | V3 (Au d 35%, Ag d 26% and O p 21%) | C1 (Tl p 33%, O p 24% and Ag s 14%) | 1.2554, 0.0045, 0.0000 | 0.6973 | 0.0025 | 0.0000 | allowed |
| 2.288 | V4 (Ag d 29%, Au d 24%, O p 23% and Tl s 16%) | C1 (Tl p 33%, O p 24% and Ag s 14%) | 1.6477, 0.0033, 0.0164 | 0.9895 | 0.0020 | 0.0098 | allowed |
| 2.374 | V2 (Au d 48%, Ag d 21% and O p 18%) | C2 (O p 28%, As s 19%, O s 17% and Au d 11%) | 0.0113, 0.0256, 0.0007 | 0.0071 | 0.0159 | 0.0004 | weak |
| 2.495 | V3 (Au d 35%, Ag d 26% and O p 21%) | C2 (O p 28%, As s 19%, O s 17% and Au d 11%) | 0.0073, 0.0038, 0.0005 | 0.0048 | 0.0025 | 0.0004 | weak |
| 2.561 | V5 (O p 37%, Au d 33% and Ag d 23%) | C1 (Tl p 33%, O p 24% and Ag s 14%) | 0.0069, 0.0004, 0.0001 | 0.0046 | 0.0002 | 0.0001 | weak |
| 2.600 | V6 (O p 34%, Au d 32% and Ag d 28%) | C1 (Tl p 33%, O p 24% and Ag s 14%) | 0.0123, 0.0080, 0.0006 | 0.0084 | 0.0055 | 0.0004 | weak |
| 2.667 | V4 (Ag d 29%, Au d 24%, O p 23% and Tl s 16%) | C2 (O p 28%, As s 19%, O s 17% and Au d 11%) | 0.2525, 0.0004, 0.0032 | 0.1767 | 0.0003 | 0.0022 | allowed |
| 2.695 | V7 (Ag d 35%, O p 31% and Au d 27%) | C1 (Tl p 33%, O p 24% and Ag s 14%) | 0.1643, 0.0004, 0.0015 | 0.1162 | 0.0003 | 0.0011 | allowed |
| 2.711 | V8 (Ag d 37%, O p 32% and Au d 24%) | C1 (Tl p 33%, O p 24% and Ag s 14%) | 0.0298, 0.0007, 0.0003 | 0.0212 | 0.0005 | 0.0002 | weak |

At (0.333, 0, 0.5):

| ΔE (eV) | From | To | r² along x, y, z (Å²) | f along x | f along y | f along z | Kind |
| --- | --- | --- | --- | --- | --- | --- | --- |
| 1.882 | V1 (Au d 57%, O p 16% and Ag d 14%) | C1 (Tl p 28%, O p 23%, Ag s 13% and Tl s 13%) | 0.0080, 0.0057, 0.0008 | 0.0040 | 0.0028 | 0.0004 | weak |
| 1.966 | V1 (Au d 57%, O p 16% and Ag d 14%) | C2 (O p 27%, As s 18%, O s 16% and Au d 11%) | 0.0238, 0.0002, 0.0049 | 0.0123 | 0.0001 | 0.0025 | weak |
| 2.273 | V2 (Au d 49%, Ag d 21% and O p 17%) | C1 (Tl p 28%, O p 23%, Ag s 13% and Tl s 13%) | 0.0858, 0.0002, 0.0211 | 0.0512 | 0.0001 | 0.0126 | allowed |
| 2.357 | V2 (Au d 49%, Ag d 21% and O p 17%) | C2 (O p 27%, As s 18%, O s 16% and Au d 11%) | 0.0442, 0.0156, 0.0078 | 0.0274 | 0.0096 | 0.0048 | weak |
| 2.489 | V3 (Au d 52%, Ag d 23% and O p 14%) | C1 (Tl p 28%, O p 23%, Ag s 13% and Tl s 13%) | 0.0258, 0.0024, 0.0015 | 0.0169 | 0.0016 | 0.0010 | weak |
| 2.573 | V3 (Au d 52%, Ag d 23% and O p 14%) | C2 (O p 27%, As s 18%, O s 16% and Au d 11%) | 0.0420, 0.0053, 0.0043 | 0.0284 | 0.0036 | 0.0029 | weak |
| 2.594 | V4 (O p 35%, Ag d 31% and Tl s 21%) | C1 (Tl p 28%, O p 23%, Ag s 13% and Tl s 13%) | 1.3624, 0.0026, 0.0041 | 0.9276 | 0.0017 | 0.0028 | allowed |
| 2.678 | V4 (O p 35%, Ag d 31% and Tl s 21%) | C2 (O p 27%, As s 18%, O s 16% and Au d 11%) | 0.0521, 0.0045, 0.0032 | 0.0366 | 0.0031 | 0.0023 | weak |
| 2.783 | V5 (O p 35%, Ag d 32%, Au d 15% and Tl s 12%) | C1 (Tl p 28%, O p 23%, Ag s 13% and Tl s 13%) | 0.0305, 0.0000, 0.0080 | 0.0223 | 0.0000 | 0.0059 | weak |
| 2.867 | V5 (O p 35%, Ag d 32%, Au d 15% and Tl s 12%) | C2 (O p 27%, As s 18%, O s 16% and Au d 11%) | 0.0164, 0.0325, 0.0188 | 0.0123 | 0.0244 | 0.0142 | weak |
| 2.905 | V6 (Au d 49%, O p 35% and Ag d 12%) | C1 (Tl p 28%, O p 23%, Ag s 13% and Tl s 13%) | 0.1198, 0.0000, 0.0011 | 0.0914 | 0.0000 | 0.0008 | allowed |
| 2.917 | V1 (Au d 57%, O p 16% and Ag d 14%) | C3 (O p 33%, As s 16%, Au d 14% and O s 12%) | 0.0219, 0.0103, 0.0025 | 0.0168 | 0.0079 | 0.0019 | weak |

At (0, 0, 0.5):

| ΔE (eV) | From | To | r² along x, y, z (Å²) | f along x | f along y | f along z | Kind |
| --- | --- | --- | --- | --- | --- | --- | --- |
| 1.472 | V1 (Au d 57%, O p 18% and Ag d 11%) | C1 (As s 25%, O s 23%, O p 19% and Au d 13%) | 0.0000, 0.0000, 0.0000 | 0.0000 | 0.0000 | 0.0000 | forbidden |
| 1.547 | V1 (Au d 57%, O p 18% and Ag d 11%) | C2 (Tl p 35%, O p 26% and Ag s 14%) | 0.2130, 0.0000, 0.0045 | 0.0865 | 0.0000 | 0.0018 | allowed |
| 1.674 | V2 (Au d 55%, Ag d 22% and O p 13%) | C1 (As s 25%, O s 23%, O p 19% and Au d 13%) | 0.0000, 0.2147, 0.0000 | 0.0000 | 0.0943 | 0.0000 | allowed |
| 1.748 | V2 (Au d 55%, Ag d 22% and O p 13%) | C2 (Tl p 35%, O p 26% and Ag s 14%) | 0.0000, 0.0000, 0.0000 | 0.0000 | 0.0000 | 0.0000 | forbidden |
| 1.954 | V3 (Au d 53%, Ag d 26% and O p 11%) | C1 (As s 25%, O s 23%, O p 19% and Au d 13%) | 0.1562, 0.0000, 0.0037 | 0.0801 | 0.0000 | 0.0019 | allowed |
| 2.029 | V3 (Au d 53%, Ag d 26% and O p 11%) | C2 (Tl p 35%, O p 26% and Ag s 14%) | 0.0000, 0.0000, 0.0000 | 0.0000 | 0.0000 | 0.0000 | forbidden |
| 2.077 | V4 (O p 33%, Ag d 31% and Tl s 26%) | C1 (As s 25%, O s 23%, O p 19% and Au d 13%) | 0.0000, 0.0000, 0.0000 | 0.0000 | 0.0000 | 0.0000 | forbidden |
| 2.152 | V4 (O p 33%, Ag d 31% and Tl s 26%) | C2 (Tl p 35%, O p 26% and Ag s 14%) | 3.4831, 0.0000, 0.0194 | 1.9670 | 0.0000 | 0.0110 | allowed |
| 2.370 | V5 (O p 37%, Au d 33% and Ag d 22%) | C1 (As s 25%, O s 23%, O p 19% and Au d 13%) | 0.0000, 0.0000, 0.0014 | 0.0000 | 0.0000 | 0.0008 | forbidden |
| 2.417 | V6 (Ag d 58%, O p 25% and Au d 13%) | C1 (As s 25%, O s 23%, O p 19% and Au d 13%) | 0.0000, 0.0000, 0.0000 | 0.0000 | 0.0000 | 0.0000 | forbidden |
| 2.444 | V5 (O p 37%, Au d 33% and Ag d 22%) | C2 (Tl p 35%, O p 26% and Ag s 14%) | 0.0000, 0.0000, 0.0000 | 0.0000 | 0.0000 | 0.0000 | forbidden |
| 2.454 | V7 (Au d 54% and O p 35%) | C1 (As s 25%, O s 23%, O p 19% and Au d 13%) | 0.0000, 0.0000, 0.0000 | 0.0000 | 0.0000 | 0.0000 | forbidden |

At Γ:

| ΔE (eV) | From | To | r² along x, y, z (Å²) | f along x | f along y | f along z | Kind |
| --- | --- | --- | --- | --- | --- | --- | --- |
| 1.504 | V1 (Au d 60% and O p 16%) | C1 (Tl p 30%, O p 23% and Ag s 13%) | 0.0000, 0.0000, 0.0000 | 0.0000 | 0.0000 | 0.0000 | forbidden |
| 1.682 | V2 (Au d 56%, Ag d 22% and O p 12%) | C1 (Tl p 30%, O p 23% and Ag s 13%) | 0.0000, 0.0054, 0.0000 | 0.0000 | 0.0024 | 0.0000 | weak |
| 1.928 | V3 (Au d 46%, Ag d 25% and O p 14%) | C1 (Tl p 30%, O p 23% and Ag s 13%) | 0.4953, 0.0000, 0.0867 | 0.2507 | 0.0000 | 0.0439 | allowed |
| 2.092 | V1 (Au d 60% and O p 16%) | C2 (As s 28%, O p 23% and O s 22%) | 0.0727, 0.0000, 0.0108 | 0.0399 | 0.0000 | 0.0059 | weak |
| 2.106 | V4 (O p 30%, Ag d 30%, Tl s 22% and Au d 12%) | C1 (Tl p 30%, O p 23% and Ag s 13%) | 2.6602, 0.0000, 0.0028 | 1.4706 | 0.0000 | 0.0016 | allowed |
| 2.115 | V1 (Au d 60% and O p 16%) | C3 (O p 32%, As s 20%, O s 16% and Au d 12%) | 0.0000, 0.0000, 0.0000 | 0.0000 | 0.0000 | 0.0000 | forbidden |
| 2.270 | V2 (Au d 56%, Ag d 22% and O p 12%) | C2 (As s 28%, O p 23% and O s 22%) | 0.0000, 0.0000, 0.0000 | 0.0000 | 0.0000 | 0.0000 | forbidden |
| 2.293 | V2 (Au d 56%, Ag d 22% and O p 12%) | C3 (O p 32%, As s 20%, O s 16% and Au d 12%) | 0.0000, 0.5191, 0.0000 | 0.0000 | 0.3125 | 0.0000 | allowed |
| 2.379 | V5 (Au d 42%, O p 38% and Ag d 13%) | C1 (Tl p 30%, O p 23% and Ag s 13%) | 0.0000, 0.0000, 0.0000 | 0.0000 | 0.0000 | 0.0000 | forbidden |
| 2.443 | V6 (Ag d 61%, O p 22% and Au d 13%) | C1 (Tl p 30%, O p 23% and Ag s 13%) | 0.0000, 0.0000, 0.0000 | 0.0000 | 0.0000 | 0.0000 | forbidden |
| 2.467 | V7 (Au d 51% and O p 35%) | C1 (Tl p 30%, O p 23% and Ag s 13%) | 0.1874, 0.0000, 0.0008 | 0.1213 | 0.0000 | 0.0006 | allowed |
| 2.516 | V3 (Au d 46%, Ag d 25% and O p 14%) | C2 (As s 28%, O p 23% and O s 22%) | 0.0000, 0.0000, 0.0000 | 0.0000 | 0.0000 | 0.0000 | forbidden |

The lowest transition, at (0, 0, 0.5), goes from Au d 57%, O p 18% and Ag d 11% to As s 25%, O s 23%, O p 19% and Au d 13%. It is forbidden. The lowest allowed one at the points listed lies 0.075 eV higher, at (0, 0, 0.5).

#### The spectrum

These are rows of VASP's imaginary part, every 0.1 eV and then every 0.5, on the 3×3×2 mesh, from just under the gap, before any shift.

```
  frequency dependent IMAGINARY DIELECTRIC FUNCTION (independent particle, no local field effects) density-density
     E(ev)      X         Y         Z
    1.200000    0.000000    0.000000    0.000000
    1.300000    0.000001    0.000000    0.000000
    1.400000    0.000266    0.000010    0.000037
    1.500000    0.010475    0.000370    0.002177
    1.600000    0.059385    0.001888    0.019461
    1.700000    0.056710    0.002016    0.031500
    1.800000    0.033143    0.017243    0.013276
    1.900000    0.350165    0.063233    0.035405
    2.000000    1.388842    0.086897    0.089995
    2.100000    2.707789    0.132462    0.075131
    2.200000    2.791948    0.174830    0.083885
    2.300000    3.299641    0.116148    0.125246
    2.400000    2.212651    0.075824    0.124036
    2.500000    4.397498    0.115687    0.154936
    2.600000    4.710437    0.165916    0.216615
    2.700000    3.138102    0.301692    0.179012
    2.800000    2.281218    0.390984    0.260559
    2.900000    3.391486    0.288815    0.501185
    3.000000    2.081183    0.384680    0.644344
    3.100000    1.171588    0.699582    0.608255
    3.200000    1.645619    0.630598    0.514666
    3.300000    2.593764    0.699629    0.635217
    3.400000    2.213878    1.119411    1.148801
    3.500000    1.967050    1.813152    1.601190
    3.600000    1.796194    1.732339    1.970714
    3.700000    2.602740    2.613399    2.067911
    3.800000    3.785267    2.895868    2.082279
    3.900000    4.083142    1.640572    2.388204
    4.000000    3.887305    1.877024    2.772006
    4.100000    3.901274    2.667968    2.873281
    4.200000    3.576183    2.856117    3.075365
    4.300000    4.070542    3.141755    3.286766
    4.400000    4.090905    3.848567    2.776809
    4.500000    3.852720    3.980394    2.574785
    4.600000    4.213457    3.730093    2.706296
    4.700000    3.670267    3.422198    2.955200
    4.800000    3.228037    3.133682    3.066307
    4.900000    3.392872    3.409900    3.036601
    5.000000    3.831056    3.623560    3.274369
    5.100000    3.499326    3.720510    3.402563
    5.200000    3.604033    4.126081    3.626982
    5.300000    3.791585    3.959712    3.780149
    5.400000    4.427831    3.560293    3.596658
    5.500000    4.450588    3.273432    3.689706
    5.600000    3.504564    3.392998    4.105785
    5.700000    3.521439    3.723317    4.213100
    5.800000    3.228363    3.510300    4.609767
    5.900000    3.153200    3.422392    5.700468
    6.000000    3.712938    3.333339    5.413696
    6.100000    3.529038    3.265613    5.309406
    6.200000    3.149339    3.093153    5.594046
    6.300000    3.113407    3.085602    5.710078
    6.400000    3.144790    2.952972    5.686572
    6.500000    2.751977    2.904569    5.440539
    6.600000    2.547352    3.310492    5.034972
    6.700000    2.653811    3.560731    5.950330
    6.800000    2.480696    3.137437    6.919410
    6.900000    2.406437    2.609694    5.827061
    7.000000    2.567604    2.968246    5.390893
    7.100000    2.658922    3.352903    4.952077
    7.200000    2.666065    3.026572    4.291608
    7.300000    2.554589    2.509126    3.920872
    7.400000    2.492338    2.348985    3.891977
    7.500000    2.439626    2.417024    3.667066
    7.600000    2.283793    2.474460    3.342956
    7.700000    2.153681    2.427317    3.051903
    7.800000    2.120735    2.378449    3.059211
    7.900000    1.965071    2.295925    3.195933
    8.000000    1.937630    2.338939    2.993813
    8.100000    1.942263    2.449315    2.856539
    8.200000    2.236355    2.265692    2.669658
    8.300000    2.278021    2.348529    2.645179
    8.400000    2.040568    2.290633    2.564302
    8.500000    2.003235    2.374618    2.525368
    8.600000    2.098886    2.552193    2.748628
    8.700000    2.328204    2.365646    2.778798
    8.800000    2.455741    2.302049    2.689994
    8.900000    2.442050    2.414864    2.365680
    9.000000    2.494028    2.498767    2.345088
    9.100000    2.609074    2.694420    2.595917
    9.200000    2.805674    2.942613    2.504044
    9.300000    3.008496    3.054074    2.188022
    9.400000    3.083394    3.065972    2.064252
    9.500000    3.359719    3.018119    2.086304
    9.600000    3.299096    3.119742    2.192706
    9.700000    3.296682    3.158813    2.224176
    9.800000    3.413996    3.367891    2.428091
    9.900000    3.748857    3.584254    2.697513
   10.000000    3.853041    3.631136    2.673898
   10.100000    3.696176    3.516874    2.651930
   10.200000    3.621889    3.452966    2.722044
   10.300000    3.721649    3.575505    2.828843
   10.400000    3.967227    3.616104    2.676434
   10.500000    4.097893    3.889916    2.667132
   10.600000    3.728169    3.935744    2.734936
   10.700000    3.690667    3.797440    2.707742
   10.800000    4.048533    3.860023    2.717818
   10.900000    3.949241    4.011185    2.679577
   11.000000    3.840056    3.698023    2.606572
   11.100000    3.695945    3.579319    2.525088
   11.200000    3.911170    4.133831    2.576006
   11.300000    4.193418    4.371272    2.661797
   11.400000    4.389294    4.714205    2.795589
   11.500000    4.360456    5.085296    2.913993
   12.000000    3.359642    4.110491    2.946754
   12.500000    2.795374    2.781108    4.003057
   13.000000    2.598088    2.521605    2.980421
   13.500000    2.501744    2.298202    2.541007
   14.000000    2.252970    2.241010    2.409415
   14.500000    1.946278    1.989960    1.949527
   15.000000    1.892510    1.917301    1.643678
   15.500000    1.630721    1.785876    1.521967
   16.000000    1.631889    1.589546    1.747459
   16.500000    1.919784    1.847602    1.756720
   17.000000    1.671412    1.798558    1.925437
   17.500000    1.506578    1.635317    1.682073
   18.000000    1.452027    1.449724    1.334239
   18.500000    1.426135    1.533722    1.477314
   19.000000    1.428839    1.391962    1.362212
   19.500000    1.280857    1.385911    1.302621
   20.000000    1.344686    1.407987    1.218069
   20.500000    1.311361    1.331163    1.227548
   21.000000    1.290329    1.289033    1.184543
   21.500000    1.176770    1.103090    1.178876
   22.000000    1.115665    1.078529    1.151274
   22.500000    1.020174    0.981891    1.008563
   23.000000    0.958677    0.845056    0.911769
   23.500000    0.841335    0.831703    0.880376
   24.000000    0.766777    0.849227    0.792632
```

Every transition under 30 eV was moved up by the 0.743 eV that brings the gap to HSE06's, with its dipole kept, and ε₁ was found again. That takes the mean static permittivity from 4.83 to 4.43, with principal values from 4.12 to 4.87.

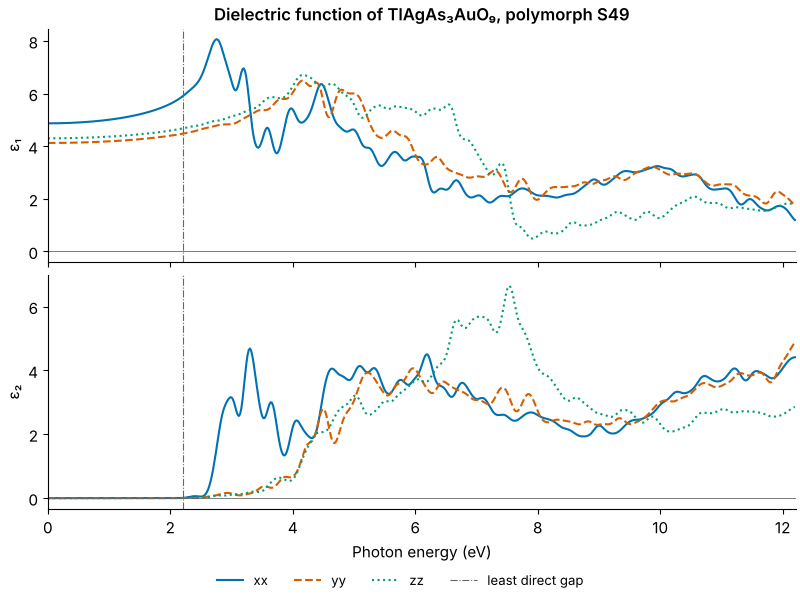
The real (top) and imaginary (bottom) diagonal parts of the dielectric tensor from independent transitions in r²SCAN+rVV10, moved up by 0.74 eV to HSE06's gap, smoothed by 0.05 eV.

The table gives the tensor that results, in the axes above, each value as a mean over 0.02 eV. The complex index is n + ik = √ε, the absorption coefficient is α = 4πk/λ, and the reflectance face on is |(√ε − 1)/(√ε + 1)|². In the table n, k and α are those of the mean of the tensor's diagonal, and R is the mean over its three principal polarisations.

| Energy (eV) | ε₁ xx | ε₁ yy | ε₁ zz | ε₁ xz | ε₂ xx | ε₂ yy | ε₂ zz | ε₂ xz | n | k | α (1/µm) | R (%) |
| --- | --- | --- | --- | --- | --- | --- | --- | --- | --- | --- | --- | --- |
| 0.0 | 4.87 | 4.12 | 4.30 | 0.00 | 0.00 | 0.00 | 0.00 | 0.00 | 2.105 | 0.000 | 0.00 | 12.6 |
| 0.5 | 4.90 | 4.14 | 4.32 | 0.00 | 0.00 | 0.00 | 0.00 | 0.00 | 2.110 | 0.000 | 0.00 | 12.7 |
| 1.0 | 5.01 | 4.18 | 4.36 | 0.00 | 0.00 | 0.00 | 0.00 | 0.00 | 2.126 | 0.000 | 0.00 | 12.9 |
| 1.3 | 5.11 | 4.23 | 4.41 | 0.00 | 0.00 | 0.00 | 0.00 | 0.00 | 2.141 | 0.000 | 0.00 | 13.2 |
| 1.4 | 5.16 | 4.25 | 4.43 | 0.00 | 0.00 | 0.00 | 0.00 | 0.00 | 2.148 | 0.000 | 0.00 | 13.3 |
| 1.5 | 5.21 | 4.27 | 4.45 | 0.00 | 0.00 | 0.00 | 0.00 | 0.00 | 2.155 | 0.000 | 0.00 | 13.4 |
| 1.6 | 5.27 | 4.29 | 4.48 | 0.00 | 0.00 | 0.00 | 0.00 | 0.00 | 2.163 | 0.000 | 0.00 | 13.5 |
| 1.7 | 5.34 | 4.31 | 4.50 | 0.00 | 0.00 | 0.00 | 0.00 | 0.00 | 2.172 | 0.000 | 0.00 | 13.6 |
| 1.8 | 5.41 | 4.34 | 4.53 | 0.00 | 0.00 | 0.00 | 0.00 | 0.00 | 2.182 | 0.000 | 0.00 | 13.8 |
| 1.9 | 5.50 | 4.37 | 4.56 | 0.00 | 0.00 | 0.00 | 0.00 | 0.00 | 2.193 | 0.000 | 0.00 | 13.9 |
| 2.0 | 5.61 | 4.40 | 4.59 | 0.00 | 0.00 | 0.00 | 0.00 | 0.00 | 2.206 | 0.000 | 0.00 | 14.1 |
| 2.1 | 5.73 | 4.44 | 4.63 | 0.00 | 0.00 | 0.00 | 0.00 | 0.00 | 2.221 | 0.000 | 0.00 | 14.3 |
| 2.2 | 5.89 | 4.47 | 4.68 | 0.00 | 0.00 | 0.00 | 0.00 | 0.00 | 2.239 | 0.000 | 0.00 | 14.6 |
| 2.3 | 6.09 | 4.52 | 4.73 | 0.01 | 0.03 | 0.00 | 0.01 | 0.01 | 2.261 | 0.003 | 0.07 | 14.9 |
| 2.4 | 6.28 | 4.57 | 4.77 | 0.00 | 0.07 | 0.00 | 0.03 | 0.02 | 2.282 | 0.008 | 0.19 | 15.1 |
| 2.5 | 6.59 | 4.64 | 4.80 | -0.04 | 0.03 | 0.01 | 0.02 | 0.02 | 2.311 | 0.005 | 0.12 | 15.5 |
| 2.6 | 7.22 | 4.71 | 4.89 | -0.07 | 0.12 | 0.05 | 0.01 | -0.02 | 2.367 | 0.012 | 0.33 | 16.3 |
| 2.7 | 7.99 | 4.75 | 4.96 | -0.04 | 0.83 | 0.07 | 0.07 | -0.15 | 2.430 | 0.067 | 1.82 | 17.1 |
| 2.8 | 8.13 | 4.81 | 4.97 | 0.15 | 2.19 | 0.11 | 0.09 | -0.13 | 2.450 | 0.163 | 4.63 | 17.6 |
| 2.9 | 7.17 | 4.84 | 5.05 | 0.21 | 2.96 | 0.17 | 0.07 | 0.01 | 2.395 | 0.223 | 6.55 | 17.3 |
| 3.0 | 6.52 | 4.82 | 5.13 | 0.13 | 3.38 | 0.15 | 0.11 | 0.23 | 2.357 | 0.257 | 7.82 | 17.2 |
| 3.1 | 5.90 | 4.92 | 5.19 | -0.14 | 2.33 | 0.08 | 0.13 | 0.17 | 2.317 | 0.182 | 5.73 | 16.3 |
| 3.2 | 7.50 | 5.06 | 5.29 | -0.11 | 3.31 | 0.09 | 0.13 | -0.05 | 2.452 | 0.241 | 7.80 | 18.2 |
| 3.3 | 5.32 | 5.17 | 5.39 | 0.04 | 5.16 | 0.15 | 0.20 | -0.02 | 2.335 | 0.393 | 13.13 | 18.7 |
| 3.4 | 3.84 | 5.33 | 5.45 | -0.04 | 3.64 | 0.20 | 0.20 | 0.05 | 2.228 | 0.303 | 10.43 | 16.9 |
| 3.5 | 4.10 | 5.38 | 5.65 | 0.00 | 2.32 | 0.39 | 0.19 | -0.07 | 2.256 | 0.214 | 7.60 | 15.9 |
| 3.6 | 5.05 | 5.37 | 5.87 | 0.10 | 2.92 | 0.33 | 0.40 | 0.04 | 2.344 | 0.260 | 9.48 | 17.3 |
| 3.7 | 3.58 | 5.63 | 5.87 | 0.00 | 2.90 | 0.31 | 0.61 | 0.11 | 2.259 | 0.282 | 10.57 | 16.7 |
| 3.8 | 3.93 | 5.84 | 5.80 | -0.07 | 1.43 | 0.59 | 0.66 | 0.03 | 2.287 | 0.195 | 7.51 | 15.7 |
| 3.9 | 5.18 | 5.75 | 5.91 | 0.00 | 1.26 | 0.68 | 0.54 | -0.02 | 2.376 | 0.174 | 6.87 | 16.9 |
| 4.0 | 5.55 | 6.03 | 6.27 | -0.01 | 2.38 | 0.64 | 0.54 | 0.06 | 2.452 | 0.242 | 9.82 | 18.4 |
| 4.1 | 4.83 | 6.43 | 6.69 | -0.06 | 2.41 | 0.90 | 0.91 | -0.05 | 2.463 | 0.285 | 11.85 | 18.7 |
| 4.2 | 4.95 | 6.51 | 6.70 | 0.09 | 2.05 | 1.63 | 1.45 | -0.05 | 2.484 | 0.344 | 14.65 | 19.0 |
| 4.3 | 5.31 | 6.18 | 6.63 | 0.11 | 1.84 | 1.71 | 1.81 | 0.05 | 2.483 | 0.360 | 15.68 | 19.0 |
| 4.4 | 6.21 | 6.59 | 6.34 | 0.07 | 2.04 | 2.14 | 2.08 | 0.11 | 2.558 | 0.408 | 18.21 | 20.2 |
| 4.5 | 6.43 | 5.69 | 6.22 | 0.09 | 3.39 | 3.08 | 2.05 | 0.12 | 2.535 | 0.560 | 25.54 | 20.9 |
| 4.6 | 5.61 | 4.87 | 6.39 | 0.04 | 4.10 | 2.04 | 2.19 | 0.31 | 2.438 | 0.569 | 26.53 | 19.8 |
| 4.7 | 4.82 | 5.85 | 6.35 | -0.22 | 3.97 | 1.58 | 2.63 | 0.26 | 2.446 | 0.557 | 26.54 | 20.2 |
| 4.8 | 4.69 | 6.23 | 6.03 | -0.25 | 3.86 | 2.40 | 2.86 | 0.11 | 2.456 | 0.618 | 30.09 | 20.6 |
| 4.9 | 4.49 | 5.98 | 5.90 | -0.25 | 3.64 | 2.73 | 2.93 | -0.07 | 2.422 | 0.640 | 31.79 | 20.3 |
| 5.0 | 4.74 | 6.03 | 5.65 | 0.01 | 3.85 | 3.00 | 3.27 | -0.12 | 2.440 | 0.692 | 35.05 | 20.9 |
| 5.1 | 4.19 | 5.87 | 5.03 | 0.08 | 4.26 | 3.64 | 3.06 | 0.19 | 2.371 | 0.770 | 39.82 | 20.9 |
| 5.2 | 3.90 | 5.20 | 5.17 | -0.32 | 3.84 | 3.98 | 2.57 | 0.29 | 2.307 | 0.751 | 39.58 | 20.0 |
| 5.3 | 3.91 | 4.61 | 5.46 | -0.44 | 4.13 | 3.86 | 2.65 | -0.11 | 2.293 | 0.773 | 41.50 | 20.2 |
| 5.4 | 3.23 | 4.33 | 5.58 | -0.17 | 3.94 | 3.54 | 2.82 | -0.19 | 2.230 | 0.770 | 42.14 | 19.6 |
| 5.5 | 3.28 | 4.30 | 5.46 | -0.25 | 3.33 | 3.23 | 3.10 | -0.13 | 2.208 | 0.729 | 40.65 | 18.6 |
| 5.6 | 3.71 | 4.64 | 5.42 | -0.13 | 3.22 | 3.23 | 2.96 | -0.37 | 2.252 | 0.696 | 39.52 | 18.7 |
| 5.7 | 3.83 | 4.50 | 5.55 | 0.13 | 3.65 | 3.62 | 3.22 | -0.24 | 2.283 | 0.766 | 44.23 | 19.8 |
| 5.8 | 3.41 | 4.39 | 5.47 | 0.12 | 3.73 | 3.58 | 3.34 | -0.08 | 2.246 | 0.790 | 46.43 | 19.7 |
| 5.9 | 3.57 | 4.30 | 5.44 | 0.06 | 3.46 | 4.01 | 3.51 | 0.03 | 2.257 | 0.811 | 48.51 | 20.0 |
| 6.0 | 3.59 | 3.64 | 5.35 | -0.09 | 3.80 | 4.09 | 3.71 | -0.05 | 2.224 | 0.869 | 52.86 | 20.4 |
| 6.1 | 3.68 | 3.31 | 5.10 | 0.10 | 4.03 | 3.70 | 3.71 | -0.16 | 2.188 | 0.871 | 53.83 | 20.1 |
| 6.2 | 2.81 | 3.28 | 5.31 | 0.18 | 4.75 | 3.40 | 3.58 | 0.14 | 2.151 | 0.909 | 57.15 | 20.5 |
| 6.3 | 2.10 | 3.56 | 5.47 | -0.12 | 3.78 | 3.21 | 3.97 | 0.26 | 2.112 | 0.865 | 55.25 | 19.7 |
| 6.4 | 2.46 | 3.59 | 5.35 | -0.30 | 3.50 | 3.65 | 4.19 | 0.06 | 2.140 | 0.883 | 57.30 | 19.8 |
| 6.5 | 2.28 | 3.15 | 5.53 | -0.26 | 3.43 | 3.63 | 4.33 | -0.15 | 2.112 | 0.899 | 59.20 | 19.8 |
| 6.6 | 2.56 | 3.05 | 5.62 | -0.13 | 3.05 | 3.48 | 5.31 | -0.13 | 2.143 | 0.921 | 61.60 | 19.8 |
| 6.7 | 2.79 | 2.95 | 4.45 | -0.21 | 3.53 | 3.37 | 5.68 | -0.18 | 2.097 | 1.000 | 67.91 | 20.5 |
| 6.8 | 2.23 | 2.87 | 4.26 | -0.08 | 3.64 | 3.32 | 5.22 | -0.29 | 2.029 | 1.000 | 68.95 | 20.1 |
| 6.9 | 2.01 | 2.78 | 4.21 | -0.05 | 3.29 | 3.13 | 5.52 | -0.23 | 1.998 | 0.996 | 69.68 | 19.7 |
| 7.0 | 2.14 | 2.88 | 3.77 | -0.03 | 3.05 | 3.06 | 5.70 | -0.34 | 1.980 | 0.994 | 70.54 | 19.3 |
| 7.1 | 2.09 | 2.81 | 3.40 | 0.24 | 3.20 | 3.05 | 5.66 | -0.37 | 1.950 | 1.018 | 73.25 | 19.5 |
| 7.2 | 1.81 | 2.91 | 2.95 | 0.27 | 2.94 | 2.89 | 5.64 | -0.03 | 1.891 | 1.011 | 73.74 | 19.1 |
| 7.3 | 1.96 | 3.16 | 2.89 | 0.02 | 2.59 | 3.10 | 5.07 | -0.07 | 1.890 | 0.949 | 70.25 | 18.1 |
| 7.4 | 2.15 | 2.86 | 3.51 | 0.18 | 2.62 | 3.52 | 5.44 | -0.25 | 1.953 | 0.988 | 74.11 | 19.0 |
| 7.5 | 2.07 | 2.30 | 2.92 | 0.32 | 2.58 | 3.38 | 6.76 | -0.01 | 1.913 | 1.108 | 84.26 | 20.3 |
| 7.6 | 2.20 | 2.23 | 1.08 | 0.12 | 2.39 | 2.75 | 6.38 | 0.08 | 1.746 | 1.101 | 84.81 | 19.5 |
| 7.7 | 2.40 | 2.80 | 1.00 | 0.13 | 2.47 | 2.71 | 5.39 | -0.02 | 1.753 | 1.004 | 78.38 | 18.7 |
| 7.8 | 2.39 | 2.72 | 0.72 | 0.17 | 2.65 | 3.25 | 5.20 | 0.05 | 1.749 | 1.058 | 83.61 | 19.8 |
| 7.9 | 2.25 | 2.11 | 0.45 | 0.13 | 2.71 | 3.26 | 4.57 | 0.08 | 1.653 | 1.062 | 85.07 | 19.6 |
| 8.0 | 2.11 | 1.90 | 0.57 | 0.11 | 2.59 | 2.68 | 4.05 | 0.15 | 1.580 | 0.984 | 79.81 | 17.6 |
| 8.1 | 2.13 | 2.18 | 0.80 | -0.02 | 2.50 | 2.38 | 3.87 | 0.15 | 1.593 | 0.916 | 75.20 | 16.3 |
| 8.2 | 2.10 | 2.42 | 0.71 | -0.05 | 2.46 | 2.37 | 3.78 | 0.07 | 1.598 | 0.899 | 74.73 | 16.3 |
| 8.3 | 2.03 | 2.45 | 0.67 | -0.07 | 2.36 | 2.48 | 3.48 | 0.04 | 1.578 | 0.879 | 73.91 | 15.8 |
| 8.4 | 2.10 | 2.44 | 0.74 | -0.07 | 2.19 | 2.43 | 3.20 | -0.03 | 1.567 | 0.832 | 70.85 | 14.9 |
| 8.5 | 2.17 | 2.46 | 1.03 | 0.00 | 2.17 | 2.41 | 2.99 | -0.04 | 1.588 | 0.794 | 68.43 | 14.0 |
| 8.6 | 2.19 | 2.47 | 1.15 | -0.04 | 2.03 | 2.36 | 3.18 | -0.04 | 1.599 | 0.789 | 68.80 | 13.9 |
| 8.7 | 2.38 | 2.59 | 0.96 | 0.02 | 1.92 | 2.28 | 3.08 | -0.12 | 1.598 | 0.760 | 67.00 | 13.8 |
| 8.8 | 2.55 | 2.64 | 1.00 | 0.14 | 1.93 | 2.44 | 2.91 | -0.06 | 1.620 | 0.749 | 66.82 | 13.8 |
| 8.9 | 2.79 | 2.52 | 1.02 | 0.13 | 2.06 | 2.33 | 2.74 | 0.05 | 1.627 | 0.731 | 65.94 | 13.6 |
| 9.0 | 2.63 | 2.69 | 1.18 | 0.03 | 2.35 | 2.29 | 2.64 | 0.09 | 1.647 | 0.737 | 67.19 | 13.5 |
| 9.1 | 2.50 | 2.70 | 1.25 | 0.01 | 2.12 | 2.33 | 2.61 | 0.02 | 1.633 | 0.719 | 66.35 | 13.0 |
| 9.2 | 2.69 | 2.84 | 1.37 | 0.05 | 2.01 | 2.31 | 2.52 | 0.03 | 1.664 | 0.685 | 63.86 | 12.7 |
| 9.3 | 2.90 | 2.86 | 1.56 | 0.06 | 2.04 | 2.52 | 2.66 | 0.08 | 1.713 | 0.702 | 66.19 | 13.3 |
| 9.4 | 3.07 | 2.67 | 1.40 | -0.05 | 2.22 | 2.46 | 2.79 | 0.16 | 1.706 | 0.731 | 69.61 | 13.9 |
| 9.5 | 3.05 | 2.82 | 1.28 | -0.17 | 2.41 | 2.28 | 2.73 | 0.00 | 1.706 | 0.726 | 69.87 | 13.9 |
| 9.6 | 2.99 | 3.00 | 1.15 | -0.02 | 2.46 | 2.37 | 2.53 | -0.13 | 1.703 | 0.720 | 70.09 | 13.9 |
| 9.7 | 3.06 | 3.08 | 1.39 | 0.06 | 2.47 | 2.46 | 2.29 | 0.00 | 1.731 | 0.695 | 68.37 | 13.4 |
| 9.8 | 3.13 | 3.21 | 1.57 | 0.00 | 2.57 | 2.61 | 2.50 | 0.00 | 1.776 | 0.721 | 71.60 | 14.1 |
| 9.9 | 3.23 | 3.23 | 1.35 | 0.04 | 2.68 | 2.84 | 2.58 | 0.01 | 1.782 | 0.757 | 75.98 | 14.9 |
| 10.0 | 3.24 | 3.10 | 1.23 | 0.00 | 2.95 | 3.03 | 2.32 | 0.06 | 1.770 | 0.781 | 79.13 | 15.1 |
| 10.1 | 3.14 | 2.95 | 1.44 | -0.05 | 3.04 | 3.08 | 2.09 | 0.04 | 1.764 | 0.776 | 79.47 | 14.6 |
| 10.2 | 3.14 | 2.91 | 1.65 | -0.05 | 3.26 | 3.00 | 2.07 | -0.03 | 1.781 | 0.780 | 80.64 | 14.6 |
| 10.3 | 2.86 | 2.98 | 1.82 | 0.01 | 3.35 | 3.10 | 2.16 | -0.01 | 1.788 | 0.802 | 83.75 | 15.0 |
| 10.4 | 2.85 | 2.93 | 1.90 | -0.08 | 3.26 | 3.17 | 2.21 | -0.01 | 1.790 | 0.804 | 84.77 | 15.0 |
| 10.5 | 2.90 | 2.98 | 2.07 | 0.02 | 3.36 | 3.26 | 2.31 | -0.11 | 1.822 | 0.817 | 86.93 | 15.5 |
| 10.6 | 2.96 | 2.93 | 2.10 | 0.10 | 3.56 | 3.48 | 2.59 | -0.02 | 1.849 | 0.868 | 93.31 | 16.6 |
| 10.7 | 2.67 | 2.71 | 1.89 | 0.06 | 3.88 | 3.63 | 2.70 | 0.09 | 1.817 | 0.937 | 101.58 | 17.4 |
| 10.8 | 2.38 | 2.51 | 1.84 | -0.05 | 3.76 | 3.57 | 2.64 | 0.09 | 1.768 | 0.940 | 102.93 | 17.2 |
| 10.9 | 2.34 | 2.50 | 1.86 | -0.05 | 3.64 | 3.45 | 2.68 | 0.04 | 1.758 | 0.926 | 102.35 | 16.9 |
| 11.0 | 2.39 | 2.57 | 1.80 | -0.10 | 3.67 | 3.51 | 2.80 | 0.08 | 1.771 | 0.940 | 104.78 | 17.2 |
| 11.1 | 2.42 | 2.54 | 1.63 | -0.24 | 3.83 | 3.60 | 2.76 | -0.05 | 1.767 | 0.961 | 108.17 | 17.6 |
| 11.2 | 2.15 | 2.57 | 1.67 | -0.12 | 4.12 | 3.76 | 2.65 | -0.25 | 1.766 | 0.995 | 112.94 | 18.1 |
| 11.3 | 1.72 | 2.31 | 1.68 | 0.05 | 3.92 | 3.95 | 2.72 | -0.25 | 1.720 | 1.027 | 117.60 | 18.5 |
| 11.4 | 1.91 | 2.13 | 1.62 | 0.22 | 3.59 | 3.85 | 2.71 | -0.16 | 1.698 | 0.997 | 115.22 | 17.8 |
| 11.5 | 2.02 | 2.13 | 1.61 | 0.16 | 3.94 | 3.83 | 2.72 | 0.05 | 1.719 | 1.017 | 118.56 | 18.3 |
| 11.6 | 1.70 | 2.06 | 1.56 | 0.07 | 3.98 | 3.94 | 2.68 | 0.01 | 1.692 | 1.045 | 122.86 | 18.7 |
| 11.7 | 1.58 | 1.76 | 1.54 | 0.07 | 3.90 | 3.89 | 2.65 | 0.04 | 1.654 | 1.052 | 124.77 | 18.7 |
| 11.8 | 1.55 | 1.96 | 1.58 | 0.02 | 3.73 | 3.52 | 2.54 | 0.06 | 1.640 | 0.995 | 119.00 | 17.5 |
| 11.9 | 1.74 | 2.36 | 1.69 | -0.05 | 3.80 | 3.90 | 2.56 | -0.03 | 1.711 | 1.000 | 120.58 | 17.9 |
| 12.0 | 1.73 | 2.15 | 1.79 | 0.08 | 4.07 | 4.29 | 2.60 | -0.10 | 1.732 | 1.055 | 128.28 | 19.0 |
| 12.1 | 1.51 | 2.02 | 1.84 | 0.17 | 4.33 | 4.56 | 2.75 | 0.03 | 1.741 | 1.114 | 136.65 | 20.3 |
| 12.2 | 1.11 | 1.67 | 1.79 | 0.08 | 4.42 | 4.94 | 2.88 | 0.12 | 1.715 | 1.190 | 147.13 | 21.7 |
| 12.5 | 0.38 | 0.47 | 1.71 | -0.10 | 4.49 | 4.19 | 3.04 | 0.02 | 1.557 | 1.254 | 158.85 | 23.3 |
| 13.0 | -0.07 | -0.66 | 1.60 | 0.05 | 3.43 | 3.93 | 3.75 | -0.06 | 1.414 | 1.308 | 172.30 | 26.1 |
| 13.5 | 0.16 | -0.05 | -0.16 | 0.06 | 2.48 | 2.38 | 3.59 | 0.00 | 1.183 | 1.190 | 162.83 | 23.3 |
| 14.0 | 0.19 | 0.14 | -0.01 | -0.01 | 2.40 | 2.35 | 2.72 | 0.07 | 1.140 | 1.092 | 155.00 | 21.0 |
| 14.5 | 0.17 | 0.27 | 0.02 | 0.11 | 2.17 | 2.43 | 2.55 | -0.03 | 1.126 | 1.058 | 155.53 | 20.1 |
| 15.0 | 0.10 | -0.04 | -0.21 | 0.08 | 2.05 | 2.21 | 2.12 | 0.01 | 1.019 | 1.043 | 158.59 | 21.1 |
| 15.5 | 0.10 | 0.13 | -0.13 | -0.14 | 1.94 | 1.95 | 1.87 | 0.07 | 0.989 | 0.972 | 152.62 | 19.4 |
| 16.0 | 0.08 | 0.17 | 0.26 | -0.03 | 1.73 | 1.87 | 1.52 | -0.03 | 0.971 | 0.880 | 142.64 | 16.6 |
| 16.5 | 0.33 | 0.18 | 0.50 | 0.00 | 1.65 | 1.66 | 1.50 | 0.02 | 0.994 | 0.807 | 134.93 | 14.1 |
| 17.0 | 0.49 | 0.48 | 0.49 | -0.05 | 1.61 | 1.72 | 1.87 | 0.03 | 1.069 | 0.810 | 139.61 | 13.4 |
| 17.5 | 0.19 | 0.28 | 0.40 | 0.00 | 1.69 | 1.61 | 1.76 | 0.06 | 1.000 | 0.842 | 149.40 | 15.1 |
| 18.0 | 0.14 | 0.19 | 0.09 | -0.03 | 1.62 | 1.64 | 1.80 | 0.04 | 0.956 | 0.881 | 160.78 | 16.9 |
| 18.5 | 0.18 | 0.14 | -0.02 | 0.00 | 1.44 | 1.53 | 1.48 | 0.01 | 0.891 | 0.833 | 156.14 | 16.6 |
| 19.0 | 0.19 | 0.22 | 0.15 | 0.06 | 1.48 | 1.50 | 1.40 | 0.05 | 0.912 | 0.802 | 154.42 | 15.2 |
| 19.5 | 0.22 | 0.09 | 0.15 | 0.01 | 1.42 | 1.38 | 1.44 | -0.04 | 0.887 | 0.795 | 157.22 | 15.4 |
| 20.0 | 0.14 | 0.20 | 0.08 | -0.06 | 1.42 | 1.37 | 1.22 | 0.05 | 0.862 | 0.776 | 157.37 | 15.3 |
| 20.5 | 0.10 | 0.22 | 0.09 | 0.00 | 1.35 | 1.40 | 1.34 | -0.01 | 0.868 | 0.786 | 163.29 | 15.5 |
| 21.0 | 0.17 | 0.07 | 0.16 | 0.00 | 1.27 | 1.36 | 1.18 | 0.00 | 0.839 | 0.757 | 161.05 | 15.1 |
| 21.5 | 0.04 | 0.07 | 0.16 | 0.02 | 1.38 | 1.36 | 1.17 | -0.05 | 0.835 | 0.780 | 169.87 | 15.9 |
| 22.0 | 0.04 | -0.10 | 0.10 | -0.02 | 1.18 | 1.17 | 1.20 | 0.05 | 0.773 | 0.766 | 170.69 | 17.1 |
| 22.5 | -0.02 | 0.01 | 0.04 | 0.02 | 1.09 | 1.09 | 1.17 | -0.01 | 0.749 | 0.743 | 169.48 | 17.1 |
| 23.0 | -0.07 | -0.06 | -0.02 | 0.00 | 1.05 | 0.97 | 1.01 | 0.05 | 0.693 | 0.729 | 169.91 | 18.4 |
| 23.5 | 0.00 | -0.06 | 0.01 | -0.01 | 1.00 | 0.96 | 0.95 | 0.05 | 0.690 | 0.702 | 167.10 | 17.6 |
| 24.0 | -0.11 | 0.02 | -0.01 | -0.02 | 0.94 | 0.91 | 0.87 | 0.02 | 0.662 | 0.685 | 166.59 | 18.1 |
| 24.5 | -0.10 | -0.01 | -0.04 | -0.03 | 0.80 | 0.89 | 0.90 | -0.02 | 0.638 | 0.677 | 168.15 | 18.9 |
| 25.0 | -0.07 | -0.07 | -0.04 | -0.04 | 0.72 | 0.75 | 0.79 | -0.02 | 0.590 | 0.638 | 161.58 | 19.7 |

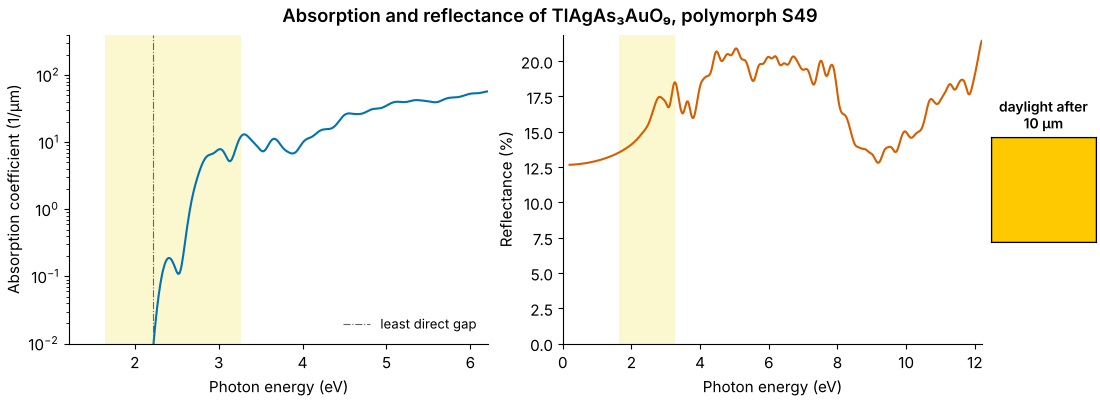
The absorption coefficient of the mean permittivity (left), and the reflectance face on as a mean over polarisations, smoothed by 0.05 eV (middle), moved up by 0.74 eV to HSE06's gap. Yellow marks the visible range. The square is the colour of daylight after 10 µm of the crystal, with no loss to reflection.

Daylight that has passed 10 µm of the crystal has the CIELAB coordinates L* 86, a* 16, b* 110, which is yellow. With no shift it has L* 1, a* 10, b* 2, which is black. Daylight and the eye are the CIE's standards, D65 and the observer of 1931.

These are the most prominent peaks of the mean ε₂ between bands below 12 eV, after smoothing by 0.1 eV. The shares are those of the transitions within 0.25 eV of each, by the shells on which they start and end.

| Energy (eV) | ε₂ | Largest shares |
| --- | --- | --- |
| 3.32 | 1.45 | Au d → Tl p 9% |
| 6.74 | 4.08 | O p → O p 16% and Au d → O p 9% |

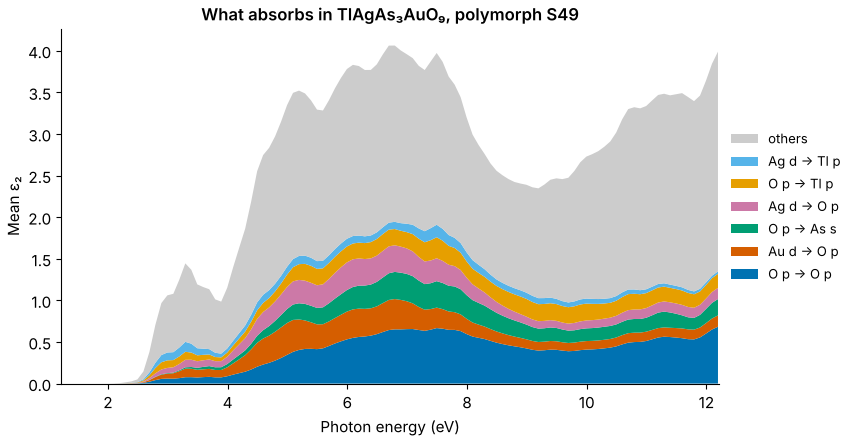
The mean ε₂, moved up by 0.74 eV to HSE06's gap, smoothed by 0.1 eV and split by the shells on which its transitions start and end. The shares are those at the coarser mesh's points, by the states' weights in the atoms' spheres.

#### Energy loss and films

A fast electron loses energy in proportion to −Im(1/ε), which peaks at a plasmon, where ε₁ passes through zero. A peak at which ε₁ stays far from zero comes from transitions between bands, and the main plasmon can lie above the range shown. Local fields, which are left out, move such peaks, and transitions above 30 eV count here only by their static part. The curve is highest near the end of its range, and isn't reliable there, since local fields can damp such a rise strongly and the calculated bands are running out.

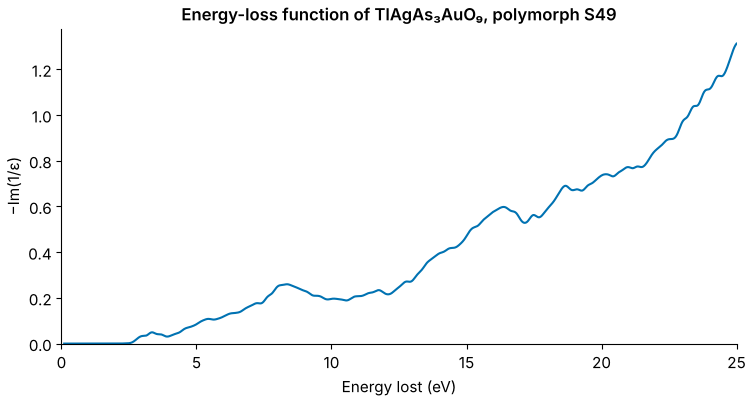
The loss function of the mean permittivity, as fast electrons would see it at small angles, moved up by 0.74 eV to HSE06's gap, smoothed by 0.1 eV.

A free-standing film of thickness d passes the share |(1 − r²) e^(iδ) / (1 − r² e^(2iδ))|² of the light, with r = (√ε − 1)/(√ε + 1) and δ = 2π √ε d/λ. The table gives it in %, for the mean permittivity.

| Wavelength (nm) | 50 nm | 200 nm | 1000 nm |
| --- | --- | --- | --- |
| 193 | 4.1 | 0.0 | 0.0 |
| 248 | 12.6 | 0.1 | 0.0 |
| 355 | 44.2 | 14.4 | 0.0 |
| 405 | 41.9 | 16.6 | 0.1 |
| 486 | 52.2 | 91.9 | 50.2 |
| 589 | 59.7 | 56.0 | 56.5 |
| 656 | 63.8 | 63.6 | 65.4 |
| 1064 | 80.6 | 81.0 | 99.9 |
| 1550 | 89.5 | 60.1 | 72.7 |
| 2500 | 95.6 | 66.2 | 68.4 |

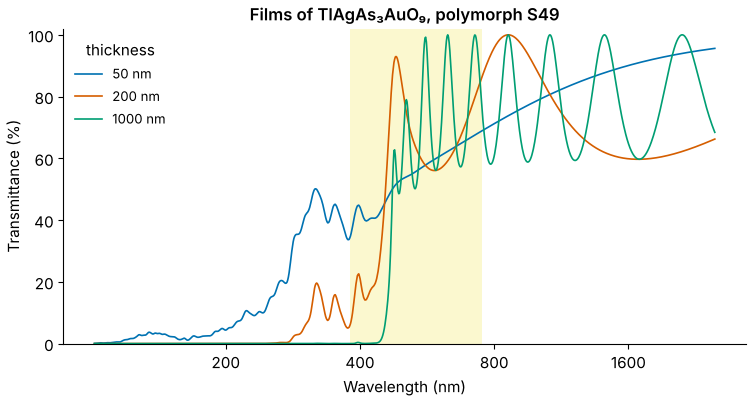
The transmittance of free-standing films of fine grains, with their interference fringes, moved up by 0.74 eV to HSE06's gap. Yellow marks the visible range.

#### Refractive index

Under the gap the principal indices are the roots of the tensor's eigenvalues, and the birefringence is the greatest less the least. The lattice's part, which lowers the index in the infrared, is left out.

| Wavelength (nm) | Least | Middle | Greatest | Mean | Birefringence |
| --- | --- | --- | --- | --- | --- |
| 589 | 2.106 | 2.153 | 2.396 | 2.218 | 0.289 |
| 656 | 2.089 | 2.135 | 2.344 | 2.189 | 0.255 |
| 1064 | 2.051 | 2.095 | 2.250 | 2.132 | 0.198 |
| 1550 | 2.040 | 2.084 | 2.226 | 2.117 | 0.186 |
| 2500 | 2.035 | 2.078 | 2.214 | 2.109 | 0.180 |
| 5000 | 2.032 | 2.075 | 2.209 | 2.105 | 0.177 |

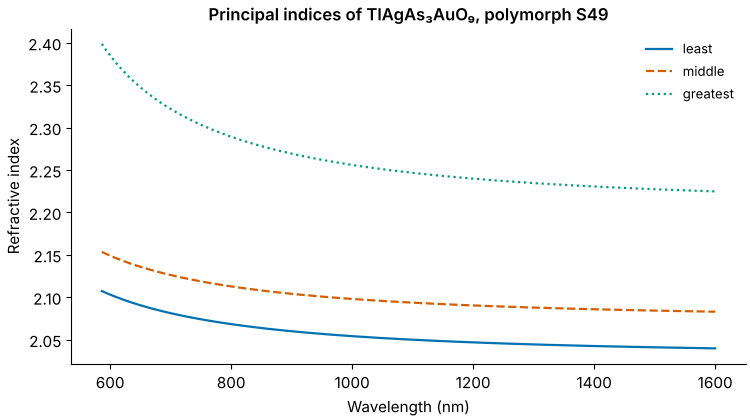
The three principal refractive indices where the crystal doesn't absorb by direct transitions, moved up by 0.74 eV to HSE06's gap. The lattice's part is left out.

Up to 1.66 eV the mean permittivity fits Sellmeier's form n² = 3.0423 + 1.3896 λ²/(λ² − 0.09050), with λ in µm, and misses by 9.4e-05 as a root mean square. From it come the group index, n − λ dn/dλ, and the dispersion of the group velocity, λ³/(2πc²) d²n/dλ². The lattice's part, which turns the dispersion negative in the infrared, is left out.

| Wavelength (nm) | Index | Group index | Dispersion (fs²/mm) |
| --- | --- | --- | --- |
| 1064 | 2.134 | 2.195 | 385 |
| 1550 | 2.118 | 2.145 | 230 |
| 2500 | 2.110 | 2.120 | 133 |

#### Excitons

The gap is indirect, so this is the exciton between the two band edges, and not the one that light makes directly. The band structure's run gave the edges' curvatures along x, y and z, as inverse masses in units of the free electron's: 0.089, 0.136, 0.021 for holes and 2.457, 2.089, 0.777 for electrons. Their means are 0.082 and 1.774, so the reduced mass is μ = 1/(0.082 + 1.774) = 0.539. With the electronic permittivity ε = 4.43, the hydrogen model binds an exciton by 13.606 eV × μ/ε² = 373 meV, at a radius of 0.529 Å × ε/μ = 4.4 Å. That radius is under 8 Å, the least at which the model is trusted here, so the number only says that the exciton is tightly bound.

#### As a solar absorber

A film of thickness d with a mirror behind it absorbs the share 1 − exp(−2αd) of each energy in the standard spectrum AM1.5G (ASTM G173, 1000 W/m²), which gives its short-circuit current J. Its dark current is taken as the emission of a perfect absorber with its gap of 2.1480 eV, without spin–orbit coupling, at 300 K: J₀ = 2πq (kT)³ (x² + 2x + 2) exp(−x)/(h³c²) = 1.59e-30 mA/cm², with q the electron's charge and x the gap over kT. So a weak edge lowers the current, and isn't allowed to raise the open-circuit voltage, V = kT ln(J/J₀ + 1)/q. The efficiency is the greatest power on the diode's curve, J × V × the fill factor, over the sunlight's. All the sunlight above the gap would give 11.6 mA/cm² and 19.7%, which is Shockley and Queisser's limit. Defects, reflection and transport are left out.

| Thickness (nm) | J (mA/cm²) | Share of the light above the gap (%) | V (V) | Fill factor | Efficiency (%) |
| --- | --- | --- | --- | --- | --- |
| 50 | 2.03 | 18 | 1.792 | 0.925 | 3.4 |
| 100 | 3.09 | 27 | 1.803 | 0.926 | 5.2 |
| 200 | 4.10 | 35 | 1.810 | 0.926 | 6.9 |
| 500 | 5.13 | 44 | 1.816 | 0.926 | 8.6 |
| 1000 | 5.91 | 51 | 1.820 | 0.926 | 10.0 |
| 2000 | 6.88 | 60 | 1.824 | 0.926 | 11.6 |
| 5000 | 8.38 | 72 | 1.829 | 0.927 | 14.2 |

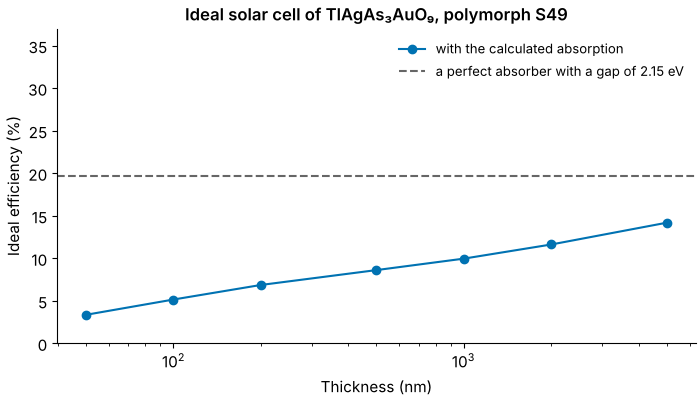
An ideal solar cell's efficiency against the film's thickness, with two passes of the light and a perfect absorber's dark current.

#### Error bars

Each value was found again from the coarser mesh's spectrum, and with the gap raised by its own error bar. Its error bar is the root of the sum of the two changes' squares. That covers the sampling of the Brillouin zone alone. The last column has each value with r²SCAN+rVV10's own gap, and so shows how much it hangs on the functional. Neither covers excitons, local fields or the lattice's motion.

|  | Finer mesh | Coarser mesh | Gap raised by its error bar | ± | With no shift |
| --- | --- | --- | --- | --- | --- |
| Mean electronic permittivity after the shift | 4.432 | 4.397 | 4.429 | 0.034 | 4.834 |
| Least principal permittivity | 4.125 | 4.121 | 4.123 | 0.004 | 4.446 |
| Greatest principal permittivity | 4.870 | 4.843 | 4.867 | 0.027 | 5.408 |
| Mean index at 589 nm | 2.2183 | 2.2078 | 2.2171 | 0.0105 | – |
| Birefringence at 589 nm without local fields | 0.2895 | 0.2890 | 0.2883 | 0.0012 | – |
| Energy at which absorption first reaches 1 per µm (eV) | 2.658 | 2.752 | 2.663 | 0.095 | 1.937 |
| Absorption 0.5 eV above the least direct gap (1/µm) | 2.17 | 0.33 | 2.17 | 1.84 | 1.55 |
| Absorption 1 eV above the least direct gap (1/µm) | 8.90 | 7.51 | 8.90 | 1.39 | 6.74 |
| Ideal solar efficiency of a 500 nm film (%) | 8.62 | 6.33 | 8.55 | 2.29 | 17.38 |
| Ideal solar efficiency of a 2 µm film (%) | 11.63 | 7.77 | 11.54 | 3.86 | 21.17 |
| Solar limit of a perfect absorber with the same gap (%) | 19.67 | 19.67 | 19.55 | 0.11 | 33.35 |
| Reflectance at 589 nm (%) | 14.32 | 14.16 | 14.30 | 0.15 | 18.06 |

The error bar of HSE06's gaps is the 0.0055 eV between its two meshes, and covers the mesh alone.

#### Limits

The least gap is 0.07 eV under the least direct one, and absorption between the two, which needs a phonon, is left out.

The shift rests on HSE06. Another hybrid can give another gap, which the error bars don't cover.

The exciton's radius is too small for the hydrogen model, so its binding is only a rough size.

Local fields differ between the axes, so they can change the birefringence by far more than its error bar here. A self-consistent response to a field includes them, and this spectrum doesn't.

Gaussians at a few k-points give the absorption just above the edge as separate bumps, and what they spill under the least direct gap is cut from ε₂ but kept in ε₁. So the onset and any thin film's efficiency are rough.



Further known sources of error: the limited number of empty bands.

## Carrier masses of TlAgAs3AuO9 (S49)

The bands are VASP's, in r²SCAN, with a Hubbard U where the polymorph has one.

The values are those of state S49, which stands for the polymorph.

### The bands

The cell, in Å, is the one relaxed in r²SCAN+rVV10, with 60 atoms. Tensors below are in its Cartesian frame, directions in square brackets are the nearest short multiples of its vectors, within 8°, and k-points are fractions of its reciprocal vectors.

```
    7.3029    -4.2113    -0.0144
    7.3029     4.2113    -0.0144
   -4.4267     0.0000    13.0076
```

The density was found in r²SCAN without spin–orbit coupling, in VASP, with plane waves to 500 eV on a 4×4×2 mesh. rVV10, which serves the forces, is left out.

VASP printed these iterations, with the energy, its change and the residuals:

```
       N       E                     dE             d eps       ncg     rms          rms(c)
DAV:   1    -0.943998557587E+03   -0.94400E+03   -0.13530E+01 14512   0.175E+01    0.731E+00
DAV:   2    -0.944027036995E+03   -0.28479E-01   -0.15773E+00 16736   0.780E+00    0.530E+00
DAV:   3    -0.944029832628E+03   -0.27956E-02   -0.39823E-01 16928   0.450E+00    0.140E+00
DAV:   4    -0.944012545656E+03    0.17287E-01   -0.99343E-02 15384   0.223E+00    0.386E-01
DAV:   5    -0.944014936277E+03   -0.23906E-02   -0.43802E-02 17496   0.902E-01    0.135E-01
DAV:   6    -0.944015056387E+03   -0.12011E-03   -0.32467E-03 13512   0.481E-01    0.649E-02
DAV:   7    -0.944015292680E+03   -0.23629E-03   -0.21950E-03  9288   0.186E-01    0.354E-02
DAV:   8    -0.944015314507E+03   -0.21827E-04   -0.18277E-04  7680   0.119E-01    0.353E-02
DAV:   9    -0.944015316411E+03   -0.19036E-05   -0.96275E-05  7152   0.744E-02
   1 F= -.94401532E+03 E0= -.94401532E+03  d E =-.206178E-50
```

Transport needs the bands' slopes within a few kT of each edge, which a uniform mesh smooths over where a valley is narrow. So the levels were found on a 6×6×4 mesh, and its spacing was then halved, up to three times, wherever a band bends sharply near an edge. That gave 124 distinct k-points, 47 of them on the uniform mesh. 10 valence and 4 conduction bands come within 1.2 eV of the edges, and BoltzTraP2 fitted each by a Fourier series that reaches 96 Å in real space. The density, the levels and the fit took 17862 s on 16 CPUs (AMD EPYC).

These are the levels in eV that VASP returned at those k-points, beginning with the nearest to either edge. V1 is the highest valence level and C1 the lowest conduction level.

| k | V3 | V2 | V1 | C1 | C2 | C3 |
| --- | --- | --- | --- | --- | --- | --- |
| (0, 0, 0.5) | 2.8835 | 3.1633 | 3.3710 | 4.8600 | 4.9552 | 6.2957 |
| (0, 0.5, 0) | 2.8764 | 2.9700 | 3.4475 | 5.6185 | 5.7591 | 6.1013 |
| (0, 0.5, 0.25) | 2.8500 | 2.9894 | 3.4454 | 5.6184 | 5.7138 | 6.1075 |
| (0, 0.5, 0.5) | 2.8093 | 3.0053 | 3.4434 | 5.6205 | 5.6709 | 6.1463 |
| (0.167, 0.5, 0) | 2.9522 | 2.9811 | 3.4363 | 5.5844 | 5.8513 | 6.0673 |
| (0.167, 0.5, 0.25) | 2.9002 | 3.0099 | 3.4357 | 5.5588 | 5.8411 | 5.9643 |
| (0, 0.333, 0.25) | 2.8725 | 3.0215 | 3.4332 | 5.3146 | 5.4806 | 6.2906 |
| (0, 0, 0.375) | 2.8887 | 3.1627 | 3.3672 | 4.8753 | 4.9771 | 6.1780 |
| (0.167, 0.5, −0.25) | 2.9018 | 3.0000 | 3.4318 | 5.6354 | 5.7784 | 6.1746 |
| (0.167, −0.333, 0.5) | 2.8404 | 3.0279 | 3.4316 | 5.3387 | 5.6417 | 6.3217 |
| (0.167, 0.5, 0.5) | 2.8237 | 3.0176 | 3.4313 | 5.6054 | 5.7673 | 6.0444 |
| (0.167, −0.333, −0.25) | 2.9287 | 3.0111 | 3.4307 | 5.3179 | 5.7344 | 6.3507 |
| (0, 0.333, 0.5) | 2.8213 | 3.0356 | 3.4305 | 5.3442 | 5.4148 | 6.3752 |
| (0, 0.333, 0) | 2.8901 | 3.0087 | 3.4284 | 5.2976 | 5.7529 | 5.9838 |
| (0.167, −0.333, 0.25) | 2.9135 | 3.0181 | 3.4278 | 5.3101 | 5.7919 | 6.2383 |
| (0.167, −0.25, 0.5) | 2.8495 | 3.0399 | 3.4270 | 5.2065 | 5.4576 | 6.4295 |
| (0.167, −0.333, 0) | 2.9630 | 2.9936 | 3.4269 | 5.2962 | 5.9935 | 6.0677 |
| (0.167, −0.25, −0.375) | 2.8917 | 3.0352 | 3.4263 | 5.1981 | 5.4863 | 6.4464 |
| (0, 0.333, −0.25) | 2.8537 | 3.0245 | 3.4257 | 5.3071 | 5.6439 | 6.1155 |
| (0, 0, 0) | 2.9138 | 3.1599 | 3.3448 | 4.8829 | 5.4509 | 5.4757 |
| (0.167, −0.25, 0.375) | 2.8826 | 3.0362 | 3.4244 | 5.1938 | 5.5102 | 6.4212 |
| (0.083, −0.25, −0.375) | 2.8797 | 3.0461 | 3.4230 | 5.1663 | 5.3284 | 6.4475 |
| (0, 0, 0.125) | 2.9099 | 3.1604 | 3.3488 | 4.8848 | 5.2445 | 5.7071 |
| (0.167, −0.25, −0.25) | 2.9324 | 3.0223 | 3.4228 | 5.1791 | 5.5847 | 6.3559 |
| (0.083, −0.25, 0.5) | 2.8460 | 3.0508 | 3.4225 | 5.1756 | 5.3098 | 6.4390 |
| (0, 0, 0.25) | 2.8999 | 3.1616 | 3.3581 | 4.8868 | 5.0735 | 5.9545 |
| (0.333, −0.333, 0) | 2.9607 | 3.0737 | 3.4203 | 5.4152 | 6.0932 | 6.1537 |
| (0.083, −0.25, −0.25) | 2.9146 | 3.0343 | 3.4202 | 5.1435 | 5.4256 | 6.3147 |
| (0.167, −0.25, 0.25) | 2.9206 | 3.0252 | 3.4200 | 5.1753 | 5.6244 | 6.3009 |
| (0.167, 0.333, 0.25) | 2.8654 | 3.0612 | 3.4198 | 5.3216 | 5.5228 | 6.1723 |
| (0.167, −0.167, 0.5) | 2.8566 | 3.0581 | 3.4191 | 5.1121 | 5.2731 | 6.4905 |
| (0.083, −0.25, 0.375) | 2.8595 | 3.0476 | 3.4188 | 5.1561 | 5.3847 | 6.3937 |
| (0.333, −0.333, 0.25) | 2.9415 | 3.0574 | 3.4185 | 5.4331 | 5.9774 | 6.2283 |
| (0.167, −0.25, −0.125) | 2.9640 | 3.0029 | 3.4184 | 5.1645 | 5.7297 | 6.1579 |
| (0.167, −0.167, 0.375) | 2.8857 | 3.0540 | 3.4168 | 5.0977 | 5.3209 | 6.4630 |
| (0, 0.25, 0.375) | 2.8635 | 3.0684 | 3.4166 | 5.1609 | 5.2288 | 6.4038 |
| (0.167, −0.25, 0.125) | 2.9524 | 3.0089 | 3.4165 | 5.1627 | 5.7788 | 6.1030 |
| (0.333, −0.333, 0.5) | 2.8538 | 3.0435 | 3.4164 | 5.4529 | 5.9067 | 6.3166 |
| (0.167, −0.25, 0) | 2.9792 | 2.9890 | 3.4158 | 5.1589 | 5.9001 | 5.9686 |
| (0.083, −0.25, −0.125) | 2.9361 | 3.0210 | 3.4156 | 5.1284 | 5.5729 | 6.1022 |
| (0, 0.25, 0.5) | 2.8399 | 3.0712 | 3.4150 | 5.1804 | 5.2134 | 6.4176 |
| (0, 0.25, 0.25) | 2.8887 | 3.0612 | 3.4148 | 5.1389 | 5.3151 | 6.2837 |
| (0.167, 0.333, 0) | 2.8917 | 3.0548 | 3.4147 | 5.4022 | 5.6640 | 5.9894 |
| (0.167, 0.333, 0.5) | 2.8134 | 3.0634 | 3.4144 | 5.3671 | 5.4932 | 6.1801 |
| (0.333, 0.5, 0) | 3.0040 | 3.0651 | 3.4142 | 5.5872 | 5.9498 | 6.0616 |
| (0.083, −0.25, 0.25) | 2.8908 | 3.0381 | 3.4142 | 5.1368 | 5.5179 | 6.1827 |
| (0.083, −0.25, 0) | 2.9370 | 3.0172 | 3.4120 | 5.1226 | 5.7568 | 5.8904 |
| (0.083, −0.25, 0.125) | 2.9188 | 3.0258 | 3.4114 | 5.1255 | 5.6905 | 5.9652 |
| (0.167, −0.167, 0.25) | 2.9208 | 3.0425 | 3.4113 | 5.0765 | 5.4390 | 6.2478 |
| (0, 0.25, −0.375) | 2.8412 | 3.0686 | 3.4110 | 5.1549 | 5.3101 | 6.2804 |
| (0.333, 0.5, 0.25) | 2.9797 | 3.0469 | 3.4107 | 5.5943 | 5.8958 | 6.0076 |
| (0, 0.25, 0.125) | 2.9017 | 3.0539 | 3.4107 | 5.1300 | 5.4506 | 6.0688 |
| (0.167, 0.333, −0.25) | 2.8543 | 3.0574 | 3.4093 | 5.4337 | 5.6622 | 5.9653 |
| (0.083, 0.25, 0.375) | 2.8483 | 3.0909 | 3.4088 | 5.1369 | 5.2505 | 6.3117 |
| (0.333, 0.333, 0.25) | 2.9401 | 3.0570 | 3.4086 | 5.4582 | 5.7676 | 5.9919 |
| (0.083, −0.167, 0.5) | 2.8618 | 3.0847 | 3.4080 | 5.0624 | 5.1217 | 6.4961 |
| (0.083, 0.25, 0.25) | 2.8688 | 3.0878 | 3.4077 | 5.1443 | 5.2951 | 6.2717 |
| (0, 0.25, −0.25) | 2.8617 | 3.0623 | 3.4069 | 5.1392 | 5.4555 | 6.0604 |
| (0.083, −0.167, −0.375) | 2.8853 | 3.0815 | 3.4068 | 5.0424 | 5.1638 | 6.4026 |
| (0, 0.25, 0) | 2.8992 | 3.0514 | 3.4067 | 5.1274 | 5.6298 | 5.8493 |
| (0.083, 0.25, 0.5) | 2.8307 | 3.0915 | 3.4067 | 5.1653 | 5.2408 | 6.3341 |
| (0.333, 0.333, 0) | 2.9774 | 3.0569 | 3.4062 | 5.5471 | 5.8335 | 5.9932 |
| (0.167, −0.167, 0.125) | 2.9477 | 3.0277 | 3.4058 | 5.0626 | 5.6041 | 6.0224 |
| (0, 0.25, −0.125) | 2.8839 | 3.0551 | 3.4051 | 5.1303 | 5.6399 | 5.8384 |
| (0.333, 0.5, −0.25) | 2.9773 | 3.0353 | 3.4048 | 5.6265 | 5.9328 | 6.1566 |
| (0.083, −0.167, 0.375) | 2.8707 | 3.0817 | 3.4043 | 5.0382 | 5.1941 | 6.3345 |
| (0.083, 0.25, 0.125) | 2.8802 | 3.0840 | 3.4040 | 5.1613 | 5.3951 | 6.0689 |
| (0.167, −0.167, 0) | 2.9596 | 3.0193 | 3.4036 | 5.0580 | 5.7890 | 5.8174 |
| (0, 0.083, 0.5) | 2.8779 | 3.1487 | 3.3784 | 4.9043 | 4.9821 | 6.3249 |
| (0, 0.083, 0.375) | 2.8900 | 3.1482 | 3.3764 | 4.9051 | 5.0036 | 6.2455 |
| (0.083, 0.25, −0.375) | 2.8310 | 3.0893 | 3.4025 | 5.1876 | 5.3045 | 6.1826 |
| (0.5, 0.5, 0) | 3.0209 | 3.1149 | 3.4019 | 5.6080 | 6.0035 | 6.0414 |
| (0.083, −0.167, −0.25) | 2.9121 | 3.0732 | 3.4015 | 5.0196 | 5.2771 | 6.1881 |
| (0.333, 0.5, 0.5) | 2.8674 | 3.0289 | 3.4010 | 5.6393 | 5.8774 | 6.0917 |
| (0.083, 0.25, 0) | 2.8788 | 3.0818 | 3.3998 | 5.1709 | 5.5544 | 5.8524 |
| (0.083, 0.25, −0.25) | 2.8472 | 3.0857 | 3.3988 | 5.1834 | 5.4509 | 5.9685 |
| (0.333, 0.333, 0.5) | 2.8275 | 3.0530 | 3.3985 | 5.5468 | 5.7267 | 5.9956 |
| (0.083, 0.083, 0.375) | 2.8856 | 3.1541 | 3.3749 | 4.9097 | 5.0333 | 6.2777 |
| (0.083, −0.167, 0.25) | 2.8962 | 3.0740 | 3.3979 | 5.0176 | 5.3279 | 6.1073 |
| (0.083, 0.25, −0.125) | 2.8661 | 3.0825 | 3.3977 | 5.1770 | 5.6401 | 5.7532 |
| (0.333, 0.333, −0.25) | 2.9219 | 3.0529 | 3.3965 | 5.6559 | 5.7748 | 6.0094 |
| (0, 0.083, 0) | 2.9117 | 3.1422 | 3.3560 | 4.9114 | 5.4558 | 5.5451 |
| (0, 0.167, 0.5) | 2.8619 | 3.1130 | 3.3959 | 5.0264 | 5.0625 | 6.4035 |
| (0, 0.167, 0.375) | 2.8810 | 3.1116 | 3.3958 | 5.0078 | 5.0893 | 6.3617 |
| (0.083, −0.167, −0.125) | 2.9289 | 3.0640 | 3.3952 | 5.0067 | 5.4404 | 5.9530 |
| (0, 0.083, 0.125) | 2.9124 | 3.1436 | 3.3605 | 4.9126 | 5.2478 | 5.7880 |
| (0, 0.083, 0.25) | 2.9041 | 3.1461 | 3.3690 | 4.9131 | 5.0898 | 6.0319 |
| (0.5, 0.5, 0.25) | 3.0179 | 3.0567 | 3.3933 | 5.6309 | 5.9981 | 6.0421 |
| (0, 0.083, −0.125) | 2.9025 | 3.1428 | 3.3582 | 4.9144 | 5.3203 | 5.6949 |
| (0.083, −0.167, 0.125) | 2.9187 | 3.0650 | 3.3926 | 5.0058 | 5.5077 | 5.8707 |
| (0.083, 0.083, 0.5) | 2.8711 | 3.1537 | 3.3758 | 4.9157 | 5.0195 | 6.3101 |
| (0.083, −0.083, 0.5) | 2.8733 | 3.1212 | 3.3918 | 4.9778 | 4.9967 | 6.3931 |
| (0, 0.167, −0.375) | 2.8593 | 3.1109 | 3.3914 | 5.0194 | 5.1328 | 6.2174 |
| (0.083, −0.167, 0) | 2.9312 | 3.0604 | 3.3914 | 5.0022 | 5.6430 | 5.7211 |
| (0, 0.167, 0.25) | 2.9002 | 3.1072 | 3.3913 | 5.0003 | 5.1763 | 6.1574 |
| (0.167, 0.167, 0.5) | 2.8362 | 3.1273 | 3.3892 | 5.0709 | 5.1973 | 6.2633 |
| (0.083, −0.083, 0.375) | 2.8831 | 3.1192 | 3.3887 | 4.9573 | 5.0536 | 6.2699 |
| (0.167, 0.167, 0.25) | 2.8702 | 3.1290 | 3.3883 | 5.0617 | 5.2388 | 6.2278 |
| (0.083, 0.167, 0.375) | 2.8694 | 3.1315 | 3.3883 | 4.9908 | 5.1193 | 6.3171 |
| (0.083, 0.167, 0.5) | 2.8527 | 3.1311 | 3.3877 | 5.0095 | 5.1070 | 6.3290 |
| (0, 0.083, −0.25) | 2.8886 | 3.1450 | 3.3657 | 4.9204 | 5.1369 | 5.9410 |
| (0, 0.083, −0.375) | 2.8775 | 3.1474 | 3.3740 | 4.9207 | 5.0170 | 6.1715 |
| (0, 0.167, −0.25) | 2.8740 | 3.1065 | 3.3851 | 5.0069 | 5.2730 | 5.9854 |
| (0, 0.167, 0.125) | 2.9095 | 3.1023 | 3.3849 | 4.9965 | 5.3235 | 5.9217 |
| (0.5, 0.5, 0.5) | 2.9248 | 3.0148 | 3.3847 | 5.6528 | 5.9786 | 6.0842 |
| (0.083, 0.167, 0.25) | 2.8859 | 3.1303 | 3.3846 | 5.0098 | 5.1667 | 6.1719 |
| (0.083, 0.167, −0.375) | 2.8484 | 3.1294 | 3.3830 | 5.0451 | 5.1489 | 6.1423 |
| (0.083, −0.083, 0.25) | 2.9014 | 3.1143 | 3.3814 | 4.9427 | 5.1739 | 6.0466 |
| (0, 0.167, −0.125) | 2.8928 | 3.1020 | 3.3806 | 4.9983 | 5.4622 | 5.7463 |
| (0, 0.167, 0) | 2.9064 | 3.1001 | 3.3805 | 4.9950 | 5.5195 | 5.6841 |
| (0.167, 0.167, −0.25) | 2.8487 | 3.1247 | 3.3797 | 5.1357 | 5.3704 | 5.8951 |
| (0.167, 0.167, 0) | 2.8786 | 3.1264 | 3.3786 | 5.1217 | 5.4720 | 5.7854 |
| (0.083, 0.167, 0.125) | 2.8932 | 3.1282 | 3.3786 | 5.0286 | 5.2805 | 5.9423 |
| (0.083, −0.083, 0) | 2.9215 | 3.1064 | 3.3710 | 4.9300 | 5.5594 | 5.5690 |
| (0.083, 0.167, −0.25) | 2.8589 | 3.1274 | 3.3772 | 5.0466 | 5.2872 | 5.9110 |
| (0.083, 0.083, 0.25) | 2.8992 | 3.1536 | 3.3688 | 4.9322 | 5.0913 | 6.0762 |
| (0.083, −0.083, 0.125) | 2.9161 | 3.1088 | 3.3740 | 4.9334 | 5.3488 | 5.8030 |
| (0.083, 0.167, 0) | 2.8889 | 3.1265 | 3.3740 | 5.0359 | 5.4588 | 5.7061 |
| (0.083, 0.167, −0.125) | 2.8755 | 3.1262 | 3.3734 | 5.0408 | 5.4813 | 5.6768 |
| (0.083, 0.083, −0.375) | 2.8661 | 3.1525 | 3.3710 | 4.9501 | 5.0506 | 6.1291 |
| (0.083, 0.083, 0.125) | 2.9050 | 3.1523 | 3.3608 | 4.9444 | 5.2253 | 5.8371 |
| (0.083, 0.083, −0.25) | 2.8743 | 3.1511 | 3.3632 | 4.9562 | 5.1760 | 5.8950 |
| (0.083, 0.083, 0) | 2.9008 | 3.1510 | 3.3559 | 4.9475 | 5.4204 | 5.5942 |
| (0.083, 0.083, −0.125) | 2.8887 | 3.1505 | 3.3569 | 4.9511 | 5.3664 | 5.6517 |

BoltzTraP2 returned 3.4475 eV for the valence band's top and 4.8602 eV for the conduction band's bottom. Their difference is a gap of 1.413 eV, against 1.411 eV in the run that relaxed the cell, which had rVV10 and other settings. A semilocal gap is too narrow, and a hybrid functional widens it by mixing in exact exchange. In separate runs in our DFT code, the dielectric-dependent hybrid of r²SCAN made this state's gap 1.306 eV wider than r²SCAN did, so for transport the two sides were moved that much further apart. That matters only for carriers that heat excites across it, and leaves the masses as they are.

A series can swing between its points, so 40 further k-points beside the edges were calculated and kept out of the fit:

| k | V1 calculated | V1 fitted | C1 calculated | C1 fitted |
| --- | --- | --- | --- | --- |
| (0.012, −0.005, 0.011) | 3.3452 | 3.3452 | 4.8835 | 4.8835 |
| (0.009, 0.026, −0.028) | 3.3458 | 3.3458 | 4.8865 | 4.8866 |
| (−0.032, 0.016, 0.071) | 3.3490 | 3.3491 | 4.8883 | 4.8883 |
| (−0.059, 0.068, −0.057) | 3.3627 | 3.3627 | 4.9114 | 4.9112 |
| (0.012, −0.005, 0.261) | 3.3595 | 3.3594 | 4.8869 | 4.8869 |
| (0.009, 0.026, 0.222) | 3.3572 | 3.3572 | 4.8887 | 4.8888 |
| (−0.032, 0.016, 0.321) | 3.3659 | 3.3658 | 4.8913 | 4.8915 |
| (−0.059, 0.068, 0.193) | 3.3696 | 3.3696 | 4.9171 | 4.9169 |
| (0.012, −0.005, −0.489) | 3.3712 | 3.3712 | 4.8616 | 4.8615 |
| (0.009, 0.026, 0.472) | 3.3714 | 3.3714 | 4.8635 | 4.8634 |
| (−0.032, 0.016, −0.429) | 3.3722 | 3.3721 | 4.8747 | 4.8746 |
| (−0.059, 0.068, 0.443) | 3.3838 | 3.3838 | 4.9291 | 4.9321 |
| (0.012, 0.162, 0.011) | 3.3778 | 3.3778 | 4.9915 | 4.9913 |
| (0.009, 0.193, −0.028) | 3.3875 | 3.3875 | 5.0343 | 5.0343 |
| (−0.032, 0.183, 0.071) | 3.3913 | 3.3913 | 5.0146 | 5.0150 |
| (−0.059, 0.235, −0.057) | 3.4059 | 3.4059 | 5.0942 | 5.0936 |
| (0.012, 0.162, 0.261) | 3.3891 | 3.3891 | 4.9934 | 4.9930 |
| (0.009, 0.193, 0.222) | 3.3968 | 3.3968 | 5.0378 | 5.0384 |
| (−0.032, 0.183, 0.321) | 3.4024 | 3.4024 | 5.0358 | 5.0357 |
| (−0.059, 0.235, 0.193) | 3.4133 | 3.4133 | 5.1054 | 5.1046 |
| (0.012, 0.495, 0.011) | 3.4474 | 3.4474 | 5.6180 | 5.6173 |
| (0.009, −0.474, −0.028) | 3.4471 | 3.4471 | 5.5968 | 5.6068 |
| (−0.032, −0.484, 0.071) | 3.4463 | 3.4462 | 5.6186 | 5.6135 |
| (−0.059, −0.432, −0.057) | 3.4428 | 3.4428 | 5.5424 | 5.5386 |
| (0.012, 0.495, 0.261) | 3.4454 | 3.4454 | 5.6136 | 5.6148 |
| (0.009, −0.474, 0.222) | 3.4447 | 3.4447 | 5.5884 | 5.6042 |
| (−0.032, −0.484, 0.321) | 3.4432 | 3.4432 | 5.6253 | 5.6172 |
| (−0.059, −0.432, 0.193) | 3.4388 | 3.4387 | 5.5534 | 5.5579 |
| (0.012, 0.495, −0.489) | 3.4433 | 3.4433 | 5.6204 | 5.6198 |
| (0.009, −0.474, 0.472) | 3.4430 | 3.4430 | 5.6011 | 5.6100 |
| (−0.032, −0.484, −0.429) | 3.4433 | 3.4433 | 5.6091 | 5.6105 |
| (−0.059, −0.432, 0.443) | 3.4380 | 3.4380 | 5.5576 | 5.5545 |
| (0.178, 0.495, 0.011) | 3.4348 | 3.4348 | 5.5848 | 5.5805 |
| (0.175, −0.474, −0.028) | 3.4353 | 3.4353 | 5.5543 | 5.5727 |
| (0.135, −0.484, 0.071) | 3.4402 | 3.4403 | 5.5622 | 5.5701 |
| (0.108, −0.432, −0.057) | 3.4408 | 3.4407 | 5.4902 | 5.5291 |
| (0.178, 0.495, 0.261) | 3.4341 | 3.4340 | 5.5597 | 5.5579 |
| (0.175, −0.474, 0.222) | 3.4351 | 3.4350 | 5.5407 | 5.5459 |
| (0.135, −0.484, 0.321) | 3.4380 | 3.4381 | 5.5587 | 5.5703 |
| (0.108, −0.432, 0.193) | 3.4391 | 3.4392 | 5.4838 | 5.5122 |

Over all the bands, weighted by how near each level is to its edge, the root mean square miss is 1.0 meV. The series doesn't overshoot the calculated edges.

### Valleys and band edges

A valley is a minimum of a band's distance from the gap. Minima with a barrier of under 15 meV between them count as one valley, which is placed at a point of symmetry if it holds one, and its depth is that of its lowest point. These lie within 0.3 eV of their edge. Copies are those that symmetry makes, less any that are joined in that way, and more copies or bands hold more carriers at the same energy.

| Carriers | k | Depth (eV) | Copies | Bands |
| --- | --- | --- | --- | --- |
| holes | (0, 0.5, 0) | 0.000 | 2 | 1 |
| holes | (0, 0, 0.5) | 0.284 | 1 | 1 |
| electrons | (0, 0, 0.5) | 0.000 | 1 | 1 |
| electrons | (0, 0, 0.5) | 0.095 | 1 | 1 |

The highest valence band is 0.10 eV wide among the calculated points, and the lowest conduction band 0.80 eV.

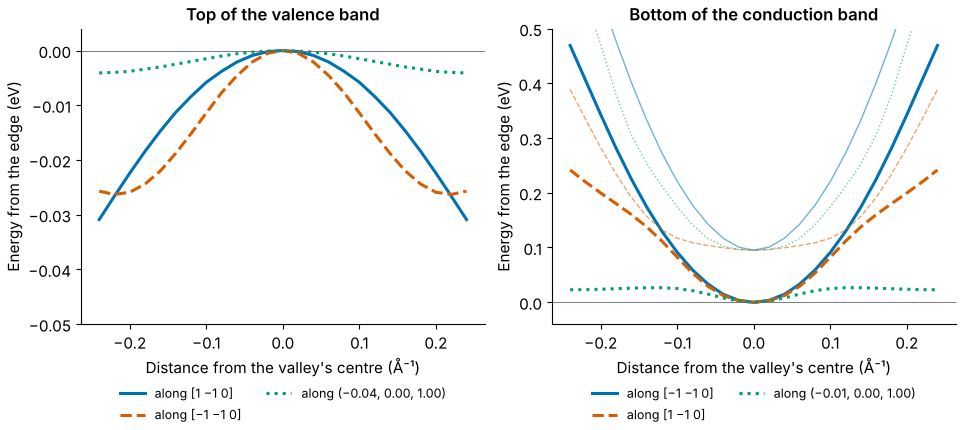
The interpolated bands of TlAgAs3AuO9 (S49) near each edge, in r²SCAN, along the three principal axes of that side's conductivity. Thick lines are the band at the edge, and thin ones any of the next three that come into view. The two panels have their own scales.

The band at the holes' edge, in eV from that edge, through k = (0, 0.5, 0):

| Distance (Å⁻¹) | Along [1 −1 0] | Along [−1 −1 0] | Along (−0.04, 0.00, 1.00) |
| --- | --- | --- | --- |
| −0.24 | −0.0309 | −0.0257 | −0.0041 |
| −0.22 | −0.0266 | −0.0263 | −0.0040 |
| −0.20 | −0.0224 | −0.0259 | −0.0038 |
| −0.18 | −0.0184 | −0.0244 | −0.0034 |
| −0.16 | −0.0147 | −0.0220 | −0.0030 |
| −0.14 | −0.0113 | −0.0188 | −0.0025 |
| −0.12 | −0.0084 | −0.0152 | −0.0020 |
| −0.10 | −0.0058 | −0.0114 | −0.0015 |
| −0.08 | −0.0038 | −0.0077 | −0.0010 |
| −0.06 | −0.0021 | −0.0046 | −0.0006 |
| −0.04 | −0.0009 | −0.0021 | −0.0003 |
| −0.02 | −0.0002 | −0.0005 | −0.0001 |
| 0.00 | 0.0000 | 0.0000 | 0.0000 |
| 0.02 | −0.0002 | −0.0005 | −0.0001 |
| 0.04 | −0.0009 | −0.0021 | −0.0003 |
| 0.06 | −0.0021 | −0.0046 | −0.0006 |
| 0.08 | −0.0038 | −0.0077 | −0.0010 |
| 0.10 | −0.0058 | −0.0114 | −0.0015 |
| 0.12 | −0.0084 | −0.0152 | −0.0020 |
| 0.14 | −0.0113 | −0.0188 | −0.0025 |
| 0.16 | −0.0147 | −0.0220 | −0.0030 |
| 0.18 | −0.0184 | −0.0244 | −0.0034 |
| 0.20 | −0.0224 | −0.0259 | −0.0038 |
| 0.22 | −0.0266 | −0.0263 | −0.0040 |
| 0.24 | −0.0309 | −0.0257 | −0.0041 |

Its rise is its mean move away from the gap at ±0.04 Å⁻¹, and a parabola has m/mₑ = 3.81 eV Å² × k² over that rise. These masses are the fitted series' at this one point, and the next section's average over all the warm carriers. A rise that is smaller than the fit's miss of 1.0 meV gives only a rough one.

| Along | Rise (meV) | Mass (mₑ) |
| --- | --- | --- |
| [1 −1 0] | 0.90 | 6.8 |
| [−1 −1 0] | 2.10 | 2.9 |
| (−0.04, 0.00, 1.00) | 0.30 | 20 |

The band at the electrons' edge, in eV from that edge, through k = (0, 0, 0.5):

| Distance (Å⁻¹) | Along [−1 −1 0] | Along [1 −1 0] | Along (−0.01, 0.00, 1.00) |
| --- | --- | --- | --- |
| −0.24 | 0.4692 | 0.2417 | 0.0228 |
| −0.22 | 0.4060 | 0.2198 | 0.0230 |
| −0.20 | 0.3427 | 0.1996 | 0.0237 |
| −0.18 | 0.2817 | 0.1802 | 0.0247 |
| −0.16 | 0.2251 | 0.1602 | 0.0257 |
| −0.14 | 0.1741 | 0.1378 | 0.0264 |
| −0.12 | 0.1294 | 0.1116 | 0.0265 |
| −0.10 | 0.0911 | 0.0823 | 0.0250 |
| −0.08 | 0.0589 | 0.0533 | 0.0211 |
| −0.06 | 0.0332 | 0.0291 | 0.0149 |
| −0.04 | 0.0145 | 0.0123 | 0.0078 |
| −0.02 | 0.0035 | 0.0028 | 0.0020 |
| 0.00 | −0.0002 | −0.0002 | −0.0002 |
| 0.02 | 0.0035 | 0.0028 | 0.0020 |
| 0.04 | 0.0145 | 0.0123 | 0.0078 |
| 0.06 | 0.0332 | 0.0291 | 0.0149 |
| 0.08 | 0.0589 | 0.0533 | 0.0211 |
| 0.10 | 0.0911 | 0.0823 | 0.0250 |
| 0.12 | 0.1294 | 0.1116 | 0.0265 |
| 0.14 | 0.1741 | 0.1378 | 0.0264 |
| 0.16 | 0.2251 | 0.1602 | 0.0257 |
| 0.18 | 0.2817 | 0.1802 | 0.0247 |
| 0.20 | 0.3427 | 0.1996 | 0.0237 |
| 0.22 | 0.4060 | 0.2198 | 0.0230 |
| 0.24 | 0.4692 | 0.2417 | 0.0228 |

Its rises and masses are found in the same way.

| Along | Rise (meV) | Mass (mₑ) |
| --- | --- | --- |
| [−1 −1 0] | 14.70 | 0.41 |
| [1 −1 0] | 12.50 | 0.49 |
| (−0.01, 0.00, 1.00) | 8.00 | 0.76 |

### Effective masses

The mass that counts for conduction averages over every valley and band that the carriers occupy. With one time τ between collisions, σ = ne²τ/m, so the calculated σ/τ and n give the tensor 1/m without any knowledge of τ.

For holes at 300 K, BoltzTraP2 returned these densities and conductivities, with σ/τ in 10¹⁶ S/(m s):

| Fermi level into the band (eV) | Holes per cm³ | xx | xy | xz | yy | yz | zz |
| --- | --- | --- | --- | --- | --- | --- | --- |
| −0.290 | 1.16×10¹⁶ | 0.0022 | 0.0000 | 0.0001 | 0.0026 | 0.0000 | 0.0003 |
| −0.270 | 2.52×10¹⁶ | 0.0048 | 0.0000 | 0.0002 | 0.0056 | 0.0000 | 0.0006 |
| −0.250 | 5.47×10¹⁶ | 0.0104 | 0.0000 | 0.0003 | 0.0122 | 0.0000 | 0.0013 |
| −0.230 | 1.18×10¹⁷ | 0.0225 | 0.0000 | 0.0007 | 0.0265 | 0.0000 | 0.0029 |
| −0.210 | 2.57×10¹⁷ | 0.0489 | 0.0000 | 0.0016 | 0.0575 | 0.0000 | 0.0063 |
| −0.190 | 5.56×10¹⁷ | 0.1059 | 0.0000 | 0.0034 | 0.1246 | 0.0000 | 0.0135 |
| −0.170 | 1.21×10¹⁸ | 0.2294 | 0.0000 | 0.0073 | 0.2698 | 0.0000 | 0.0294 |
| −0.150 | 2.61×10¹⁸ | 0.4965 | 0.0000 | 0.0159 | 0.5842 | 0.0000 | 0.0636 |
| −0.130 | 5.65×10¹⁸ | 1.0729 | 0.0000 | 0.0343 | 1.2632 | 0.0000 | 0.1375 |
| −0.110 | 1.22×10¹⁹ | 2.3103 | 0.0000 | 0.0740 | 2.7234 | 0.0000 | 0.2966 |
| −0.090 | 2.62×10¹⁹ | 4.9371 | 0.0000 | 0.1584 | 5.8349 | 0.0000 | 0.6365 |
| −0.070 | 5.59×10¹⁹ | 10.3826 | 0.0000 | 0.3344 | 12.3368 | 0.0000 | 1.3504 |

Between those rows, the 1.0×10¹⁷ holes per cm³ of a net doping of 10¹⁷ have this σ/τ, in the same unit:

```
    0.019032     0.000000     0.000608
    0.000000     0.022386     0.000000
    0.000608     0.000000     0.002435
```

Dividing by ne²/mₑ = 0.2818, also in that unit, gives 1/m in 1/mₑ:

```
    0.06754     0.00000     0.00216
    0.00000     0.07944     0.00000
    0.00216     0.00000     0.00864
```

Its principal masses are 13 along [−1 1 0], 15 along [1 1 0] and over 30 along (−0.04, 0.00, 1.00). The conductivity mass of grains side by side is their harmonic mean, 19.3 mₑ. The Fermi level lies 0.234 eV from the edge, inside the gap, where one parabolic band of free electrons would hold 2.90×10¹⁵ per cm³. The density-of-states mass is therefore (1.00×10¹⁷/2.90×10¹⁵)^(2/3) = 10.6 mₑ.

With four different tenths of the k-points left out of the fit, though never the two at the edges, the conductivity mass is 19.27, 19.34, 19.27 and 19.37. Its largest change, 0.091 mₑ, is taken as the error from the sampling.

For electrons at 300 K, BoltzTraP2 returned these densities and conductivities, with σ/τ in 10¹⁶ S/(m s):

| Fermi level into the band (eV) | Electrons per cm³ | xx | xy | xz | yy | yz | zz |
| --- | --- | --- | --- | --- | --- | --- | --- |
| −0.199 | 1.03×10¹⁶ | 0.0845 | 0.0000 | 0.0005 | 0.0363 | 0.0000 | 0.0061 |
| −0.179 | 2.23×10¹⁶ | 0.1831 | 0.0000 | 0.0010 | 0.0788 | 0.0000 | 0.0133 |
| −0.159 | 4.83×10¹⁶ | 0.3967 | 0.0000 | 0.0022 | 0.1707 | 0.0000 | 0.0288 |
| −0.139 | 1.05×10¹⁷ | 0.8593 | 0.0000 | 0.0046 | 0.3696 | 0.0000 | 0.0622 |
| −0.119 | 2.26×10¹⁷ | 1.8599 | 0.0000 | 0.0100 | 0.7998 | 0.0000 | 0.1345 |
| −0.099 | 4.89×10¹⁷ | 4.0191 | 0.0000 | 0.0211 | 1.7269 | 0.0000 | 0.2898 |
| −0.079 | 1.05×10¹⁸ | 8.6540 | 0.0000 | 0.0437 | 3.7125 | 0.0000 | 0.6200 |
| −0.059 | 2.25×10¹⁸ | 18.4957 | 0.0000 | 0.0855 | 7.9078 | 0.0000 | 1.3070 |
| −0.039 | 4.73×10¹⁸ | 38.9359 | 0.0000 | 0.1469 | 16.5354 | 0.0000 | 2.6786 |
| −0.019 | 9.66×10¹⁸ | 79.6361 | 0.0000 | 0.1769 | 33.4012 | 0.0000 | 5.2238 |
| +0.001 | 1.88×10¹⁹ | 155.0270 | 0.0000 | −0.0360 | 63.7092 | 0.0000 | 9.4796 |
| +0.021 | 3.39×10¹⁹ | 280.5940 | 0.0000 | −0.9718 | 112.0820 | 0.0000 | 15.9366 |
| +0.041 | 5.62×10¹⁹ | 464.5920 | 0.0000 | −3.2553 | 179.4210 | 0.0000 | 25.5325 |
| +0.061 | 8.52×10¹⁹ | 703.5250 | 0.0000 | −7.3583 | 262.1210 | 0.0000 | 40.6615 |

Between those rows, the 1.0×10¹⁷ electrons per cm³ of a net doping of 10¹⁷ have this σ/τ, in the same unit:

```
    0.8216     0.0000     0.0044
    0.0000     0.3534     0.0000
    0.0044     0.0000     0.0595
```

Dividing by ne²/mₑ = 0.2818, also in that unit, gives 1/m in 1/mₑ:

```
    2.916     0.000     0.016
    0.000     1.254     0.000
    0.016     0.000     0.211
```

Its principal masses are 0.34 along [1 1 0], 0.80 along [−1 1 0] and 4.7 along (−0.01, 0.00, 1.00). The conductivity mass of grains side by side is their harmonic mean, 0.685 mₑ. The Fermi level lies 0.140 eV from the edge, inside the gap, where one parabolic band of free electrons would hold 1.12×10¹⁷ per cm³. The density-of-states mass is therefore (1.00×10¹⁷/1.12×10¹⁷)^(2/3) = 0.927 mₑ.

With four different tenths of the k-points left out of the fit, though never the two at the edges, the conductivity mass is 0.6830, 0.6858, 0.6872 and 0.6888. Its largest change, 0.0041 mₑ, is taken as the error from the sampling. BoltzTraP2's four fits and sums, for both carriers, took 13 s on 4 CPUs (AMD EPYC).

Hotter carriers reach further from the edge, where a band is no longer a parabola and other valleys begin:

| Carriers | T (K) | Lightest | Middle | Heaviest | Conductivity mass | Density-of-states mass |
| --- | --- | --- | --- | --- | --- | --- |
| holes | 300 | 12.6 | 14.8 | over 30 | 19.3 | 10.6 |
| holes | 600 | 21.1 | 27.0 | over 30 | over 30 | 7.27 |
| holes | 900 | 28.6 | over 30 | over 30 | over 30 | 5.51 |
| electrons | 300 | 0.343 | 0.797 | 4.74 | 0.685 | 0.927 |
| electrons | 600 | 0.346 | 0.938 | 3.80 | 0.711 | 0.983 |
| electrons | 900 | 0.354 | 1.02 | 2.78 | 0.721 | 0.989 |

### The undoped crystal

A band holds carriers as N = 2(m kT/2πħ²)^(3/2) levels at its edge would, with m the density-of-states mass above. Heat then excites nᵢ = √(N_c N_v) exp(−E_g/2kT) of each kind. The gap is 1.413 + 1.306 = 2.719 eV, with the correction from the dielectric-dependent hybrid of r²SCAN, and is kept at its value for atoms at rest. Hybrids differ in how much exact exchange they mix in, and so in the gap. In the calculation of this polymorph's optics, HSE06 widens it by 2.148 − 1.405 = 0.743 eV. That would multiply nᵢ at 300 K by exp((1.306 − 0.743) eV/2kT), which is about 54000, and shows how uncertain nᵢ is.

| T (K) | N_c (per cm³) | N_v (per cm³) | E_g/2kT | nᵢ (per cm³) | Fermi level above the valence top (eV) |
| --- | --- | --- | --- | --- | --- |
| 300 | 2.24×10¹⁹ | 8.66×10²⁰ | 52.58 | 0.00203 | 1.407 |
| 600 | 6.92×10¹⁹ | 1.39×10²¹ | 26.29 | 1.18×10⁹ | 1.437 |
| 900 | 1.28×10²⁰ | 1.69×10²¹ | 17.53 | 1.14×10¹³ | 1.459 |

### The Hall effect

With one kind of carrier alone, a Hall measurement gives n/r in place of the carriers' density n. With one time between collisions, the factor r is 1 for a single parabolic band, and departs from it where bands are warped or where light and heavy carriers conduct together. The sums were taken on a mesh of 75×75×45. For each carrier, S is the sum of v²(−∂f/∂E) along an axis, in 1/mₑ, and A is that of the slopes times the band's curvature in the plane of two axes, in 1/mₑ². For a field along axis 3, r₃ = A₁₂/(S₁S₂), and likewise for the others. None is given where the carriers would have to move along an axis with a mass over 3, since they would hop. A time that changes with energy would raise r. The fit and these sums took 6 s on 16 CPUs (Intel Xeon @ 2.80GHz).

For electrons, axes 1, 2 and 3 lie along [−1 −1 0], [−1 1 0] and (0.01, 0.00, −1.00).

| T (K) | Per cm³ | S₁ | S₂ | S₃ | A₂₃ | A₁₃ | A₁₂ | r₃ |
| --- | --- | --- | --- | --- | --- | --- | --- | --- |
| 300 | 10¹⁷ | 2.916 | 1.255 | 0.2112 | 0.3649 | 0.4301 | 3.476 | 0.95 |
| 300 | 10¹⁹ | 2.925 | 1.226 | 0.1914 | 0.3158 | 0.3851 | 3.410 | 0.95 |
| 300 | 10²⁰ | 2.925 | 1.073 | 0.1785 | 0.1928 | 0.4074 | 2.996 | 0.95 |
| 600 | 10¹⁷ | 2.890 | 1.066 | 0.2643 | 0.3457 | 0.6363 | 2.944 | 0.96 |
| 600 | 10¹⁹ | 2.889 | 1.058 | 0.2671 | 0.3454 | 0.6466 | 2.920 | 0.96 |
| 600 | 10²⁰ | 2.869 | 0.9965 | 0.3103 | 0.3841 | 0.7835 | 2.734 | 0.96 |
| 900 | 10¹⁷ | 2.821 | 0.9795 | 0.3614 | 0.4705 | 0.8926 | 2.643 | 0.96 |
| 900 | 10¹⁹ | 2.818 | 0.9754 | 0.3652 | 0.4750 | 0.9033 | 2.630 | 0.96 |
| 900 | 10²⁰ | 2.794 | 0.9430 | 0.4024 | 0.5232 | 1.003 | 2.519 | 0.96 |

### Limits

A mass's error bar is its largest change when a tenth of the k-points is left out of the fit. That covers the sampling alone, and not the functional or the model. Along (−0.01, 0.00, 1.00) the electrons' mass is over 3, so their motion that way would be by hopping, and band transport's values along it aren't to be believed. Spin–orbit coupling is left out of S49, though heavy elements make up much of a band edge in the run that relaxed the cell, so that side's mass is uncertain. No Boltzmann mobility is given for holes. The holes' conductivity mass is over 3 electron masses, so they would go only about an atomic spacing between collisions, and band transport doesn't describe them. No Boltzmann mobility is given for electrons. It would need the static permittivity and the elastic constants of this cell from DFT. Whether the crystal can be doped is a question for its defects.

## Thermoelectric transport in TlAgAs3AuO9 (S49)

The bands are VASP's, in r²SCAN, with a Hubbard U where the polymorph has one.

The values are those of state S49, which stands for the polymorph. The bands, and any rates of scattering, are those of the calculation of the carriers.

### From the bands alone

The Seebeck coefficient S is the mean entropy that a carrier takes with it, over its charge. It depends on how the time between collisions changes with energy, and not on its size, so with few carriers, all of one kind, the bands nearly settle it. Rigid bands are filled to each doping. Two simple models show how much it hangs on the scattering: one time for all carriers, and a rate in proportion to the density of states, as sound waves give. σ/τ is the conductivity for each second of that one time. A mean S is tr(σS)/tr σ, in which each direction counts by its conductivity, so off-diagonal terms can put it outside the three entries shown. The second model's rate can turn the sign of S, which is that model's doing and no prediction. Where heat excites about as many carriers as the doping gives, electrons and holes cancel in S, which then hangs on the gap and on the ratio of their times.

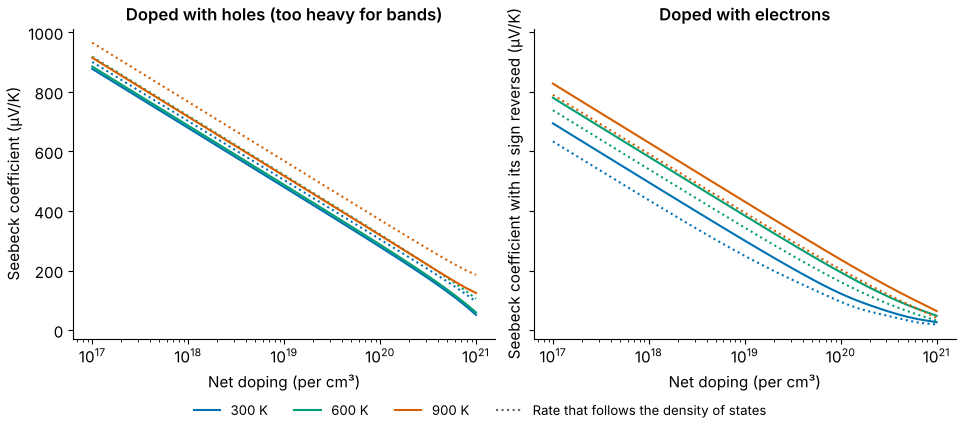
The Seebeck coefficient of TlAgAs3AuO9 (S49) from its bands alone, for grains side by side. Solid lines give every carrier the same time between collisions, and dotted ones a rate of scattering in proportion to the density of states. Where the carriers are too heavy for bands, the values are only formal.

With holes, which are too heavy for band transport, so that these are formal values, BoltzTraP2's sums give the following, with S in μV/K:

| T (K) | Net doping per cm³ | Fermi level into the band (eV) | S xx | S yy | S zz | Mean S | Mean S in the second model | σ/τ (S/(m s)) |
| --- | --- | --- | --- | --- | --- | --- | --- | --- |
| 300 | 10¹⁷ | −0.234 | +867 | +883 | +900 | +877 | +901 | 1.46×10¹⁴ |
| 300 | 3×10¹⁷ | −0.206 | +772 | +789 | +805 | +783 | +806 | 4.38×10¹⁴ |
| 300 | 10¹⁸ | −0.175 | +669 | +685 | +702 | +679 | +702 | 1.46×10¹⁵ |
| 300 | 3×10¹⁸ | −0.146 | +574 | +590 | +607 | +584 | +608 | 4.38×10¹⁵ |
| 300 | 10¹⁹ | −0.115 | +470 | +486 | +503 | +480 | +504 | 1.46×10¹⁶ |
| 300 | 3×10¹⁹ | −0.086 | +375 | +391 | +408 | +385 | +409 | 4.34×10¹⁶ |
| 300 | 10²⁰ | −0.054 | +270 | +285 | +302 | +279 | +305 | 1.41×10¹⁷ |
| 300 | 3×10²⁰ | −0.023 | +170 | +184 | +202 | +179 | +209 | 3.95×10¹⁷ |
| 300 | 10²¹ | +0.022 | +45 | +53 | +72 | +51 | +96 | 9.71×10¹⁷ |
| 600 | 10¹⁷ | −0.493 | +881 | +886 | +903 | +885 | +918 | 8.46×10¹³ |
| 600 | 3×10¹⁷ | −0.436 | +786 | +792 | +808 | +790 | +823 | 2.54×10¹⁴ |
| 600 | 10¹⁸ | −0.374 | +683 | +688 | +704 | +687 | +720 | 8.46×10¹⁴ |
| 600 | 3×10¹⁸ | −0.317 | +588 | +593 | +609 | +592 | +625 | 2.54×10¹⁵ |
| 600 | 10¹⁹ | −0.255 | +484 | +489 | +506 | +488 | +521 | 8.44×10¹⁵ |
| 600 | 3×10¹⁹ | −0.198 | +389 | +394 | +410 | +393 | +426 | 2.51×10¹⁶ |
| 600 | 10²⁰ | −0.134 | +283 | +288 | +305 | +287 | +321 | 8.19×10¹⁶ |
| 600 | 3×10²⁰ | −0.072 | +183 | +187 | +205 | +187 | +223 | 2.29×10¹⁷ |
| 600 | 10²¹ | +0.012 | +57 | +58 | +83 | +60 | +106 | 5.60×10¹⁷ |
| 900 | 10¹⁷ | −0.755 | +914 | +904 | +993 | +915 | +965 | 6.34×10¹³ |
| 900 | 3×10¹⁷ | −0.670 | +820 | +810 | +898 | +820 | +870 | 1.90×10¹⁴ |
| 900 | 10¹⁸ | −0.576 | +716 | +706 | +794 | +716 | +767 | 6.34×10¹⁴ |
| 900 | 3×10¹⁸ | −0.491 | +621 | +611 | +700 | +622 | +672 | 1.90×10¹⁵ |
| 900 | 10¹⁹ | −0.397 | +517 | +507 | +596 | +518 | +568 | 6.32×10¹⁵ |
| 900 | 3×10¹⁹ | −0.312 | +423 | +412 | +502 | +423 | +474 | 1.89×10¹⁶ |
| 900 | 10²⁰ | −0.216 | +319 | +307 | +400 | +319 | +370 | 6.16×10¹⁶ |
| 900 | 3×10²⁰ | −0.124 | +223 | +210 | +312 | +223 | +277 | 1.74×10¹⁷ |
| 900 | 10²¹ | −0.001 | +127 | +100 | +248 | +125 | +186 | 4.60×10¹⁷ |

With four different tenths of the k-points left out of the fit, the mean S at 300 K and 10¹⁹ holes per cm³ is +480.2, +480.3, +480.2 and +480.3.

With electrons, BoltzTraP2's sums give the following, with S in μV/K:

| T (K) | Net doping per cm³ | Fermi level into the band (eV) | S xx | S yy | S zz | Mean S | Mean S in the second model | σ/τ (S/(m s)) |
| --- | --- | --- | --- | --- | --- | --- | --- | --- |
| 300 | 10¹⁷ | −0.140 | −703 | −680 | −667 | −694 | −634 | 4.12×10¹⁵ |
| 300 | 3×10¹⁷ | −0.111 | −608 | −585 | −573 | −600 | −539 | 1.23×10¹⁶ |
| 300 | 10¹⁸ | −0.080 | −504 | −482 | −470 | −496 | −437 | 4.11×10¹⁶ |
| 300 | 3×10¹⁸ | −0.051 | −410 | −388 | −380 | −402 | −345 | 1.23×10¹⁷ |
| 300 | 10¹⁹ | −0.018 | −307 | −287 | −289 | −301 | −249 | 4.08×10¹⁷ |
| 300 | 3×10¹⁹ | +0.017 | −215 | −197 | −230 | −211 | −172 | 1.21×10¹⁸ |
| 300 | 10²⁰ | +0.070 | −123 | −109 | −201 | −123 | −95 | 3.92×10¹⁸ |
| 300 | 3×10²⁰ | +0.160 | −62 | −58 | −106 | −65 | −49 | 1.18×10¹⁹ |
| 300 | 10²¹ | +0.374 | −25 | −25 | −37 | −27 | −19 | 3.86×10¹⁹ |
| 600 | 10¹⁷ | −0.338 | −780 | −764 | −850 | −780 | −739 | 3.96×10¹⁵ |
| 600 | 3×10¹⁷ | −0.281 | −685 | −670 | −755 | −686 | −644 | 1.19×10¹⁶ |
| 600 | 10¹⁸ | −0.219 | −581 | −566 | −651 | −582 | −540 | 3.96×10¹⁶ |
| 600 | 3×10¹⁸ | −0.162 | −487 | −472 | −557 | −488 | −446 | 1.19×10¹⁷ |
| 600 | 10¹⁹ | −0.098 | −384 | −369 | −455 | −385 | −344 | 3.96×10¹⁷ |
| 600 | 3×10¹⁹ | −0.036 | −290 | −276 | −365 | −292 | −254 | 1.18×10¹⁸ |
| 600 | 10²⁰ | +0.043 | −191 | −180 | −266 | −194 | −162 | 3.92×10¹⁸ |
| 600 | 3×10²⁰ | +0.149 | −111 | −106 | −162 | −115 | −91 | 1.17×10¹⁹ |
| 600 | 10²¹ | +0.370 | −44 | −48 | −65 | −48 | −32 | 3.79×10¹⁹ |
| 900 | 10¹⁷ | −0.555 | −824 | −814 | −894 | −828 | −790 | 3.91×10¹⁵ |
| 900 | 3×10¹⁷ | −0.470 | −729 | −719 | −799 | −733 | −696 | 1.17×10¹⁶ |
| 900 | 10¹⁸ | −0.376 | −626 | −616 | −695 | −629 | −592 | 3.91×10¹⁶ |
| 900 | 3×10¹⁸ | −0.291 | −531 | −521 | −601 | −535 | −497 | 1.17×10¹⁷ |
| 900 | 10¹⁹ | −0.196 | −428 | −418 | −497 | −431 | −394 | 3.91×10¹⁷ |
| 900 | 3×10¹⁹ | −0.106 | −334 | −325 | −402 | −338 | −302 | 1.17×10¹⁸ |
| 900 | 10²⁰ | +0.002 | −232 | −225 | −296 | −237 | −204 | 3.89×10¹⁸ |
| 900 | 3×10²⁰ | +0.128 | −145 | −142 | −195 | −150 | −122 | 1.16×10¹⁹ |
| 900 | 10²¹ | +0.360 | −58 | −64 | −86 | −64 | −41 | 3.62×10¹⁹ |

With four different tenths of the k-points left out of the fit, the mean S at 300 K and 10¹⁹ electrons per cm³ is −301.0, −300.7, −301.0 and −300.6.

### Limits

The error bar on a Seebeck coefficient from the bands alone is its largest change when a tenth of the k-points is left out of the fit. That covers the sampling alone, and not the functional or the model. Along (−0.01, 0.00, 1.00) the electrons' mass is over 3, so their motion that way would be by hopping, and band transport's values along it aren't to be believed. Spin–orbit coupling is left out of S49, though heavy elements make up much of a band edge in the run that relaxed the cell, so that side's mass is uncertain. No power factor is given for holes. The holes' conductivity mass is over 3 electron masses, so they would go only about an atomic spacing between collisions, and band transport doesn't describe them. No power factor is given for electrons. It would need the static permittivity and the elastic constants of this cell from DFT. The holes are so heavy that they may hop, and the Seebeck coefficient of a band then doesn't apply. The bands are taken as rigid, and as they are at 0 K. Whether the crystal can be doped so far, or survives these temperatures, isn't decided here.
